# Simulated properties of Ba5Eu2Se4O16, polymorph S1 (part 2 of 2)

The nominal charges in Ba5Eu2Se4O16 are Ba +2, Eu +3, Se +4 and O -2. A structure search gave the polymorphs and their orderings their names. “The learned potential” is the interatomic potential of that search. PET-MAD and PET-OMat are open learned potentials, and are named wherever they're used. Our DFT code, like VASP, is a plane-wave DFT code. These logs supplement a report on the compound, whose other calculations supply the inputs that aren't derived here.

S1, an ordered state, as partly relaxed in r²SCAN+rVV10 with no U, in fractional coordinates:
P21; a 8.883, b 9.145, c 12.318, α 90.0, β 108.2, γ 90.0
Ba 2a 0.841 0.599 0.677
Ba 2a 0.857 0.094 0.683
Ba 2a 0.499 0.622 0.999
Ba 2a 0.322 0.586 0.659
Ba 2a 0.326 0.076 0.667
Eu 2a 0.500 0.337 0.501
Eu 2a 0.001 0.345 0.501
Se 2a 0.166 0.340 0.847
Se 2a 0.347 0.862 0.174
Se 2a 0.660 0.862 0.830
Se 2a 0.830 0.338 0.152
O 2a 0.035 0.097 0.503
O 2a 0.546 0.586 0.512
O 2a 0.898 0.879 0.298
O 2a 0.511 0.321 0.698
O 2a 0.476 0.328 0.302
O 2a 0.102 0.871 0.702
O 2a 0.830 0.842 0.799
O 2a 0.819 0.347 0.789
O 2a 0.366 0.880 0.879
O 2a 0.363 0.379 0.883
O 2a 0.820 0.153 0.155
O 2a 0.627 0.547 0.827
O 2a 0.826 0.655 0.161
O 2a 0.640 0.048 0.833
O 2a 0.244 0.798 0.490
O 2a 0.758 0.886 0.517
Ba has 8 to 10 O at 2.70–3.28 Å (uncounted ones from 3.35); Eu has 6 O at 2.25–2.40 Å; Se has 3 O at 1.68–1.73 Å.
By those neighbours, the Ba polyhedra share corners, edges and faces with one another and form a three-dimensional network; the Eu polyhedra share corners with one another and form sheets; no two Se share an anion. All the bonds between cations and anions together form a three-dimensional network.

A calculation below may use another cell or other axes, or relax the structure again.

## Molecular dynamics of Ba5Eu2Se4O16, polymorph S1

Classical molecular dynamics in a learned interatomic potential, by velocity Verlet with stochastic rescaling of the velocities and of the cell, which sample the constant-temperature, constant-pressure ensemble. It asks whether the structure survives heat, where it melts, and how its atoms move. The nuclei are classical, which overstates the heat capacity and the expansion of light or stiffly bound atoms near room temperature, and understates their motion. The potential has no explicit electrons or spins. The runs last tens of picoseconds in small boxes, so surviving them shows that nothing happens quickly, and says nothing of slow decomposition.

### The box

Relaxed again in the learned potential, the cell has 54 atoms, with a = 8.884, b = 9.113 and c = 12.281 Å, α = 90.0°, β = 108.3° and γ = 90.0°. Its volume is 17.483 Å³ per atom, 0.7% less than in r²SCAN+rVV10. This is the smallest cell with its shortest edges, and all directions below refer to it.

| Atom | Element | x | y | z |
| --- | --- | --- | --- | --- |
| 1 | O | 0.5385 | 0.0974 | 0.0026 |
| 2 | O | 0.0495 | 0.5858 | 0.0123 |
| 3 | O | 0.9505 | 0.0858 | 0.9877 |
| 4 | O | 0.4615 | 0.5974 | 0.9974 |
| 5 | O | 0.3965 | 0.8817 | 0.7993 |
| 6 | O | 0.0137 | 0.3205 | 0.1967 |
| 7 | O | 0.9759 | 0.3282 | 0.8025 |
| 8 | O | 0.6027 | 0.8727 | 0.2013 |
| 9 | O | 0.9863 | 0.8205 | 0.8033 |
| 10 | O | 0.6035 | 0.3817 | 0.2007 |
| 11 | O | 0.3973 | 0.3727 | 0.7987 |
| 12 | O | 0.0241 | 0.8282 | 0.1975 |
| 13 | O | 0.3296 | 0.8426 | 0.2993 |
| 14 | O | 0.6704 | 0.3426 | 0.7007 |
| 15 | O | 0.3194 | 0.3486 | 0.2895 |
| 16 | O | 0.6806 | 0.8486 | 0.7105 |
| 17 | O | 0.8646 | 0.8827 | 0.3787 |
| 18 | O | 0.1354 | 0.3827 | 0.6213 |
| 19 | O | 0.8631 | 0.3761 | 0.3822 |
| 20 | O | 0.1369 | 0.8761 | 0.6178 |
| 21 | O | 0.3159 | 0.1535 | 0.6583 |
| 22 | O | 0.1253 | 0.5457 | 0.3274 |
| 23 | O | 0.8747 | 0.0457 | 0.6726 |
| 24 | O | 0.6841 | 0.6535 | 0.3417 |
| 25 | O | 0.3296 | 0.6557 | 0.6644 |
| 26 | O | 0.1388 | 0.0462 | 0.3340 |
| 27 | O | 0.8612 | 0.5462 | 0.6660 |
| 28 | O | 0.6704 | 0.1557 | 0.3356 |
| 29 | O | 0.7439 | 0.7978 | 0.9903 |
| 30 | O | 0.2580 | 0.8848 | 0.0186 |
| 31 | O | 0.2561 | 0.2978 | 0.0097 |
| 32 | O | 0.7420 | 0.3848 | 0.9814 |
| 33 | Se | 0.6666 | 0.3404 | 0.3446 |
| 34 | Se | 0.8471 | 0.8619 | 0.6751 |
| 35 | Se | 0.1596 | 0.8618 | 0.3291 |
| 36 | Se | 0.3297 | 0.3373 | 0.6540 |
| 37 | Se | 0.1529 | 0.3619 | 0.3249 |
| 38 | Se | 0.3334 | 0.8404 | 0.6554 |
| 39 | Se | 0.6703 | 0.8373 | 0.3460 |
| 40 | Se | 0.8404 | 0.3618 | 0.6709 |
| 41 | Ba | 0.3396 | 0.5992 | 0.1760 |
| 42 | Ba | 0.6604 | 0.0992 | 0.8240 |
| 43 | Ba | 0.3554 | 0.0935 | 0.1829 |
| 44 | Ba | 0.6446 | 0.5935 | 0.8171 |
| 45 | Ba | 0.9990 | 0.6215 | 0.4985 |
| 46 | Ba | 0.0010 | 0.1215 | 0.5015 |
| 47 | Ba | 0.8234 | 0.5855 | 0.1584 |
| 48 | Ba | 0.1766 | 0.0855 | 0.8416 |
| 49 | Ba | 0.8257 | 0.0765 | 0.1665 |
| 50 | Ba | 0.1743 | 0.5765 | 0.8335 |
| 51 | Eu | 0.9999 | 0.3363 | 0.0009 |
| 52 | Eu | 0.0001 | 0.8363 | 0.9991 |
| 53 | Eu | 0.5011 | 0.3449 | 0.0010 |
| 54 | Eu | 0.4989 | 0.8449 | 0.9990 |

It was repeated 2×2×2 times, which gives 432 atoms and a box 16.9 Å wide at its narrowest. The time step was 2 fs, set by the lightest atom.

### Heating until it flows

Three independent runs began at 100 K and were heated at 20 K/ps at zero pressure, with the cell free to change size and shape. The first run's table has every element. Each row is a mean over 2 ps. An element's order is the projection of its 20 strongest Bragg amplitudes on those of the crystal at rest, Re Σ F(hkl) F₀(hkl)* / Σ |F₀(hkl)|². Vibration lowers it gently, and melting takes it to 0. Its move is the mean squared shift, in Å², of its atoms' mean positions since two rows before. The order counts as lost from where its mean over the atoms stays under 0.25, which sliding layers or turning groups can bring about too. The box flows from where every element's move stays over 1.5 Å².

| T (K) | Enthalpy (meV/atom) | V (Å³/atom) | O order | Se order | Ba order | Eu order | Mean order | O move | Se move | Ba move | Eu move |
| --- | --- | --- | --- | --- | --- | --- | --- | --- | --- | --- | --- |
| 120 | 0.0 | 17.582 | 0.99 | 0.99 | 0.99 | 1.00 | 0.99 | 0.00 | 0.00 | 0.00 | 0.00 |
| 160 | 9.8 | 17.624 | 0.98 | 0.99 | 0.99 | 1.00 | 0.99 | 0.00 | 0.00 | 0.00 | 0.00 |
| 200 | 20.1 | 17.651 | 0.98 | 0.99 | 0.99 | 1.00 | 0.98 | 0.00 | 0.00 | 0.00 | 0.00 |
| 240 | 31.3 | 17.666 | 0.98 | 0.98 | 0.98 | 1.00 | 0.98 | 0.00 | 0.00 | 0.00 | 0.00 |
| 280 | 41.4 | 17.759 | 0.97 | 0.98 | 0.98 | 0.99 | 0.98 | 0.00 | 0.00 | 0.00 | 0.00 |
| 320 | 53.2 | 17.773 | 0.97 | 0.97 | 0.98 | 0.99 | 0.97 | 0.00 | 0.00 | 0.00 | 0.00 |
| 360 | 63.0 | 17.811 | 0.96 | 0.97 | 0.97 | 0.99 | 0.97 | 0.00 | 0.00 | 0.00 | 0.00 |
| 400 | 73.7 | 17.863 | 0.96 | 0.97 | 0.97 | 0.99 | 0.97 | 0.00 | 0.00 | 0.00 | 0.00 |
| 440 | 81.7 | 17.777 | 0.96 | 0.97 | 0.97 | 0.99 | 0.97 | 0.00 | 0.00 | 0.00 | 0.00 |
| 480 | 96.5 | 17.911 | 0.95 | 0.96 | 0.96 | 0.99 | 0.96 | 0.02 | 0.00 | 0.00 | 0.00 |
| 520 | 107.5 | 17.972 | 0.94 | 0.96 | 0.96 | 0.99 | 0.95 | 0.04 | 0.00 | 0.01 | 0.00 |
| 560 | 115.1 | 17.939 | 0.94 | 0.96 | 0.95 | 0.99 | 0.95 | 0.03 | 0.00 | 0.00 | 0.00 |
| 600 | 129.2 | 18.011 | 0.94 | 0.96 | 0.95 | 0.99 | 0.94 | 0.04 | 0.00 | 0.01 | 0.00 |
| 640 | 139.5 | 18.059 | 0.93 | 0.95 | 0.94 | 0.98 | 0.94 | 0.02 | 0.00 | 0.00 | 0.00 |
| 680 | 148.6 | 18.101 | 0.92 | 0.94 | 0.93 | 0.98 | 0.93 | 0.03 | 0.00 | 0.00 | 0.00 |
| 720 | 159.1 | 18.092 | 0.91 | 0.94 | 0.94 | 0.98 | 0.93 | 0.01 | 0.00 | 0.00 | 0.00 |
| 760 | 174.5 | 18.195 | 0.91 | 0.94 | 0.94 | 0.98 | 0.92 | 0.01 | 0.00 | 0.00 | 0.00 |
| 800 | 184.6 | 18.241 | 0.90 | 0.93 | 0.92 | 0.98 | 0.91 | 0.02 | 0.00 | 0.01 | 0.00 |
| 840 | 193.1 | 18.264 | 0.90 | 0.93 | 0.92 | 0.98 | 0.92 | 0.01 | 0.00 | 0.01 | 0.00 |
| 880 | 201.2 | 18.269 | 0.90 | 0.92 | 0.92 | 0.98 | 0.91 | 0.01 | 0.00 | 0.01 | 0.00 |
| 920 | 216.7 | 18.257 | 0.89 | 0.92 | 0.91 | 0.98 | 0.90 | 0.01 | 0.00 | 0.01 | 0.00 |
| 960 | 222.2 | 18.463 | 0.86 | 0.91 | 0.90 | 0.98 | 0.89 | 0.01 | 0.01 | 0.01 | 0.00 |
| 1000 | 229.7 | 18.373 | 0.86 | 0.91 | 0.91 | 0.98 | 0.89 | 0.01 | 0.01 | 0.01 | 0.00 |
| 1040 | 254.4 | 18.470 | 0.84 | 0.90 | 0.90 | 0.97 | 0.87 | 0.02 | 0.01 | 0.01 | 0.00 |
| 1080 | 260.4 | 18.478 | 0.84 | 0.89 | 0.89 | 0.97 | 0.87 | 0.02 | 0.00 | 0.01 | 0.00 |
| 1120 | 275.9 | 18.635 | 0.83 | 0.88 | 0.88 | 0.96 | 0.86 | 0.02 | 0.01 | 0.01 | 0.00 |
| 1160 | 285.0 | 18.760 | 0.82 | 0.88 | 0.87 | 0.96 | 0.85 | 0.02 | 0.01 | 0.01 | 0.00 |
| 1200 | 307.2 | 18.846 | 0.79 | 0.86 | 0.86 | 0.96 | 0.82 | 0.08 | 0.02 | 0.02 | 0.01 |
| 1240 | 313.2 | 18.849 | 0.80 | 0.87 | 0.87 | 0.96 | 0.84 | 0.05 | 0.02 | 0.02 | 0.00 |
| 1280 | 322.1 | 18.908 | 0.81 | 0.86 | 0.87 | 0.97 | 0.84 | 0.03 | 0.01 | 0.01 | 0.01 |
| 1320 | 329.2 | 18.750 | 0.80 | 0.87 | 0.87 | 0.96 | 0.83 | 0.04 | 0.01 | 0.01 | 0.00 |
| 1360 | 343.8 | 18.839 | 0.77 | 0.85 | 0.83 | 0.94 | 0.80 | 0.03 | 0.01 | 0.01 | 0.00 |
| 1400 | 357.8 | 18.716 | 0.78 | 0.85 | 0.85 | 0.95 | 0.82 | 0.10 | 0.02 | 0.02 | 0.01 |
| 1440 | 359.7 | 18.772 | 0.78 | 0.86 | 0.86 | 0.96 | 0.82 | 0.12 | 0.02 | 0.02 | 0.01 |
| 1480 | 379.2 | 19.002 | 0.75 | 0.85 | 0.85 | 0.96 | 0.80 | 0.33 | 0.03 | 0.02 | 0.01 |
| 1520 | 385.2 | 19.208 | 0.73 | 0.84 | 0.84 | 0.96 | 0.79 | 0.64 | 0.05 | 0.03 | 0.01 |
| 1560 | 413.6 | 19.253 | 0.69 | 0.82 | 0.82 | 0.95 | 0.76 | 0.44 | 0.04 | 0.03 | 0.01 |
| 1600 | 426.8 | 19.221 | 0.70 | 0.81 | 0.82 | 0.95 | 0.76 | 0.55 | 0.05 | 0.03 | 0.01 |
| 1640 | 425.8 | 19.317 | 0.67 | 0.81 | 0.81 | 0.95 | 0.74 | 0.62 | 0.04 | 0.04 | 0.01 |
| 1680 | 445.6 | 19.303 | 0.62 | 0.79 | 0.79 | 0.94 | 0.70 | 0.81 | 0.06 | 0.05 | 0.02 |
| 1720 | 457.1 | 19.316 | 0.56 | 0.75 | 0.77 | 0.93 | 0.65 | 1.12 | 0.09 | 0.07 | 0.03 |
| 1760 | 470.4 | 19.522 | 0.55 | 0.73 | 0.76 | 0.94 | 0.64 | 1.64 | 0.10 | 0.08 | 0.03 |
| 1800 | 495.2 | 19.746 | 0.54 | 0.72 | 0.75 | 0.94 | 0.64 | 1.56 | 0.12 | 0.09 | 0.02 |
| 1840 | 502.6 | 19.822 | 0.54 | 0.72 | 0.74 | 0.92 | 0.63 | 1.76 | 0.15 | 0.11 | 0.06 |
| 1880 | 513.1 | 20.045 | 0.55 | 0.73 | 0.73 | 0.93 | 0.64 | 1.60 | 0.13 | 0.12 | 0.04 |
| 1920 | 537.4 | 19.849 | 0.51 | 0.69 | 0.71 | 0.92 | 0.61 | 1.55 | 0.11 | 0.08 | 0.02 |
| 1960 | 555.6 | 20.200 | 0.44 | 0.66 | 0.68 | 0.90 | 0.55 | 2.01 | 0.13 | 0.12 | 0.03 |
| 2000 | 558.4 | 20.299 | 0.46 | 0.65 | 0.68 | 0.92 | 0.56 | 2.38 | 0.23 | 0.51 | 0.04 |
| 2040 | 573.2 | 20.249 | 0.47 | 0.69 | 0.71 | 0.92 | 0.58 | 1.63 | 0.16 | 0.38 | 0.04 |
| 2080 | 574.6 | 19.924 | 0.45 | 0.67 | 0.70 | 0.91 | 0.56 | 1.96 | 0.17 | 0.26 | 0.03 |
| 2120 | 610.5 | 20.337 | 0.43 | 0.63 | 0.65 | 0.89 | 0.53 | 2.30 | 0.15 | 0.37 | 0.06 |
| 2160 | 619.0 | 20.426 | 0.39 | 0.58 | 0.61 | 0.88 | 0.49 | 2.41 | 0.28 | 1.04 | 0.14 |
| 2200 | 646.9 | 20.725 | 0.36 | 0.55 | 0.58 | 0.85 | 0.46 | 2.16 | 0.29 | 1.19 | 0.10 |
| 2240 | 664.4 | 20.475 | 0.36 | 0.58 | 0.58 | 0.85 | 0.47 | 2.03 | 0.30 | 0.70 | 0.13 |
| 2280 | 649.9 | 20.499 | 0.39 | 0.60 | 0.62 | 0.88 | 0.50 | 2.40 | 0.33 | 0.49 | 0.11 |
| 2320 | 659.4 | 20.560 | 0.39 | 0.58 | 0.60 | 0.86 | 0.49 | 2.55 | 0.48 | 0.93 | 0.32 |
| 2360 | 674.8 | 20.770 | 0.37 | 0.56 | 0.58 | 0.86 | 0.47 | 2.23 | 0.34 | 0.71 | 0.09 |
| 2400 | 715.0 | 21.476 | 0.29 | 0.45 | 0.49 | 0.77 | 0.38 | 2.47 | 0.59 | 1.30 | 0.70 |
| 2440 | 768.4 | 22.302 | 0.17 | 0.24 | 0.27 | 0.51 | 0.22 | 4.04 | 2.23 | 2.37 | 1.85 |
| 2480 | 791.7 | 22.992 | 0.03 | 0.07 | 0.05 | 0.17 | 0.05 | 7.49 | 5.29 | 5.79 | 4.96 |
| 2520 | 820.4 | 23.036 | 0.00 | -0.01 | 0.01 | 0.08 | 0.01 | 10.88 | 8.83 | 8.63 | 6.69 |
| 2560 | 867.6 | 23.452 | 0.00 | 0.00 | 0.00 | 0.09 | 0.01 | 13.53 | 12.27 | 12.27 | 8.53 |
| 2600 | 872.8 | 23.800 | 0.02 | 0.01 | 0.00 | 0.08 | 0.02 | 16.17 | 15.73 | 13.85 | 9.20 |
| 2640 | 876.3 | 24.184 | 0.01 | 0.00 | 0.00 | 0.09 | 0.01 | 15.06 | 13.16 | 12.02 | 8.44 |

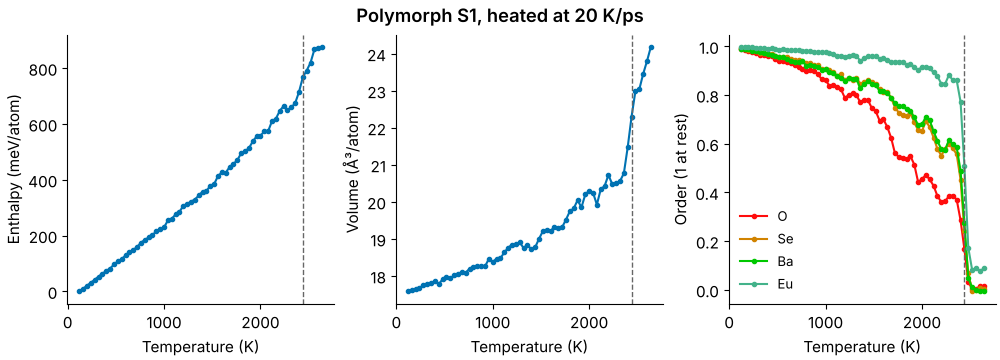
The enthalpy (from the first point), volume and each element's order as polymorph S1 is heated at 20 K/ps in the learned potential. The dashed line, at 2440 K, is where the order's mean over the atoms falls under 0.25 for good.

Heated at 20 K/ps, the crystal lost its order at about 2440 K and flowed from there. A perfect crystal with no surface superheats at this rate, so it would melt below where it flowed.

Another run, with the order's mean over the atoms, and the least move among the elements:

| T (K) | Enthalpy (meV/atom) | V (Å³/atom) | Mean order | Move |
| --- | --- | --- | --- | --- |
| 120 | 0.0 | 17.558 | 0.99 | 0.00 |
| 160 | 11.5 | 17.614 | 0.99 | 0.00 |
| 200 | 21.5 | 17.643 | 0.98 | 0.00 |
| 240 | 30.4 | 17.712 | 0.98 | 0.00 |
| 280 | 43.2 | 17.682 | 0.98 | 0.00 |
| 320 | 53.8 | 17.729 | 0.97 | 0.00 |
| 360 | 62.5 | 17.805 | 0.97 | 0.00 |
| 400 | 74.5 | 17.880 | 0.96 | 0.00 |
| 440 | 85.2 | 17.916 | 0.96 | 0.00 |
| 480 | 95.0 | 17.914 | 0.95 | 0.00 |
| 520 | 102.5 | 17.898 | 0.96 | 0.00 |
| 560 | 116.6 | 17.990 | 0.95 | 0.00 |
| 600 | 126.3 | 18.017 | 0.94 | 0.00 |
| 640 | 142.8 | 18.088 | 0.93 | 0.00 |
| 680 | 153.6 | 18.096 | 0.93 | 0.00 |
| 720 | 160.1 | 18.006 | 0.94 | 0.00 |
| 760 | 178.7 | 18.096 | 0.93 | 0.00 |
| 800 | 182.7 | 18.204 | 0.91 | 0.00 |
| 840 | 193.8 | 18.176 | 0.91 | 0.00 |
| 880 | 204.3 | 18.271 | 0.90 | 0.00 |
| 920 | 212.5 | 18.315 | 0.90 | 0.00 |
| 960 | 224.0 | 18.335 | 0.89 | 0.00 |
| 1000 | 230.5 | 18.347 | 0.88 | 0.00 |
| 1040 | 242.1 | 18.358 | 0.89 | 0.00 |
| 1080 | 258.3 | 18.605 | 0.88 | 0.00 |
| 1120 | 262.9 | 18.398 | 0.88 | 0.00 |
| 1160 | 278.0 | 18.544 | 0.87 | 0.00 |
| 1200 | 286.4 | 18.646 | 0.86 | 0.00 |
| 1240 | 300.5 | 18.821 | 0.86 | 0.00 |
| 1280 | 322.9 | 18.889 | 0.85 | 0.00 |
| 1320 | 335.6 | 18.964 | 0.83 | 0.00 |
| 1360 | 350.3 | 18.830 | 0.83 | 0.01 |
| 1400 | 347.4 | 18.874 | 0.84 | 0.01 |
| 1440 | 363.4 | 19.030 | 0.80 | 0.01 |
| 1480 | 383.5 | 18.937 | 0.80 | 0.01 |
| 1520 | 407.5 | 19.135 | 0.76 | 0.01 |
| 1560 | 401.4 | 19.156 | 0.77 | 0.01 |
| 1600 | 428.5 | 19.386 | 0.73 | 0.02 |
| 1640 | 434.7 | 19.186 | 0.75 | 0.01 |
| 1680 | 451.8 | 19.353 | 0.71 | 0.02 |
| 1720 | 459.7 | 19.640 | 0.67 | 0.03 |
| 1760 | 492.6 | 19.638 | 0.69 | 0.02 |
| 1800 | 498.0 | 19.609 | 0.63 | 0.06 |
| 1840 | 487.8 | 19.631 | 0.65 | 0.03 |
| 1880 | 502.6 | 19.494 | 0.62 | 0.05 |
| 1920 | 540.7 | 19.931 | 0.60 | 0.04 |
| 1960 | 554.5 | 19.915 | 0.59 | 0.03 |
| 2000 | 583.7 | 20.435 | 0.55 | 0.04 |
| 2040 | 593.0 | 20.605 | 0.53 | 0.05 |
| 2080 | 596.4 | 20.591 | 0.54 | 0.04 |
| 2120 | 594.9 | 20.589 | 0.52 | 0.05 |
| 2160 | 639.6 | 20.803 | 0.46 | 0.13 |
| 2200 | 643.9 | 20.341 | 0.46 | 0.08 |
| 2240 | 654.7 | 20.618 | 0.46 | 0.29 |
| 2280 | 669.9 | 20.651 | 0.44 | 0.11 |
| 2320 | 687.6 | 20.823 | 0.38 | 0.77 |
| 2360 | 719.4 | 21.256 | 0.27 | 1.30 |
| 2400 | 794.6 | 22.397 | 0.12 | 3.12 |
| 2440 | 786.6 | 22.287 | 0.03 | 6.11 |
| 2480 | 806.7 | 22.434 | 0.02 | 4.89 |
| 2520 | 830.2 | 23.637 | 0.01 | 6.64 |
| 2560 | 863.9 | 23.674 | 0.00 | 11.07 |
| 2600 | 852.1 | 23.646 | 0.00 | 8.81 |

Another run, with the order's mean over the atoms, and the least move among the elements:

| T (K) | Enthalpy (meV/atom) | V (Å³/atom) | Mean order | Move |
| --- | --- | --- | --- | --- |
| 120 | 0.0 | 17.570 | 0.99 | 0.00 |
| 160 | 10.2 | 17.588 | 0.99 | 0.00 |
| 200 | 21.4 | 17.634 | 0.98 | 0.00 |
| 240 | 32.4 | 17.685 | 0.98 | 0.00 |
| 280 | 41.1 | 17.705 | 0.98 | 0.00 |
| 320 | 53.7 | 17.811 | 0.98 | 0.00 |
| 360 | 62.2 | 17.793 | 0.97 | 0.00 |
| 400 | 74.9 | 17.753 | 0.97 | 0.00 |
| 440 | 85.7 | 17.835 | 0.95 | 0.00 |
| 480 | 98.8 | 17.902 | 0.95 | 0.00 |
| 520 | 105.6 | 17.982 | 0.95 | 0.00 |
| 560 | 116.4 | 17.997 | 0.94 | 0.00 |
| 600 | 130.0 | 17.979 | 0.93 | 0.00 |
| 640 | 142.9 | 18.111 | 0.93 | 0.00 |
| 680 | 151.6 | 18.100 | 0.93 | 0.00 |
| 720 | 155.9 | 18.160 | 0.93 | 0.00 |
| 760 | 168.7 | 18.191 | 0.93 | 0.00 |
| 800 | 178.2 | 18.201 | 0.91 | 0.00 |
| 840 | 190.7 | 18.295 | 0.90 | 0.00 |
| 880 | 208.8 | 18.383 | 0.90 | 0.00 |
| 920 | 217.2 | 18.268 | 0.91 | 0.00 |
| 960 | 226.0 | 18.371 | 0.89 | 0.00 |
| 1000 | 237.9 | 18.387 | 0.89 | 0.00 |
| 1040 | 250.1 | 18.362 | 0.88 | 0.00 |
| 1080 | 266.2 | 18.578 | 0.87 | 0.00 |
| 1120 | 269.7 | 18.469 | 0.88 | 0.00 |
| 1160 | 283.9 | 18.685 | 0.86 | 0.00 |
| 1200 | 298.9 | 18.660 | 0.86 | 0.00 |
| 1240 | 313.8 | 18.612 | 0.85 | 0.00 |
| 1280 | 316.2 | 18.522 | 0.85 | 0.00 |
| 1320 | 329.7 | 18.950 | 0.83 | 0.01 |
| 1360 | 342.8 | 18.883 | 0.85 | 0.00 |
| 1400 | 350.6 | 18.956 | 0.80 | 0.01 |
| 1440 | 362.7 | 19.110 | 0.80 | 0.00 |
| 1480 | 403.6 | 19.457 | 0.74 | 0.02 |
| 1520 | 418.6 | 19.528 | 0.71 | 0.02 |
| 1560 | 414.4 | 19.315 | 0.72 | 0.01 |
| 1600 | 435.1 | 19.505 | 0.68 | 0.03 |
| 1640 | 440.8 | 19.402 | 0.67 | 0.02 |
| 1680 | 457.1 | 19.533 | 0.66 | 0.02 |
| 1720 | 479.3 | 19.815 | 0.63 | 0.03 |
| 1760 | 486.0 | 19.804 | 0.61 | 0.05 |
| 1800 | 491.3 | 19.752 | 0.61 | 0.08 |
| 1840 | 505.2 | 19.850 | 0.61 | 0.06 |
| 1880 | 531.3 | 19.967 | 0.58 | 0.10 |
| 1920 | 541.6 | 19.759 | 0.60 | 0.03 |
| 1960 | 552.5 | 19.887 | 0.56 | 0.06 |
| 2000 | 580.4 | 20.022 | 0.52 | 0.07 |
| 2040 | 584.8 | 19.995 | 0.55 | 0.04 |
| 2080 | 600.5 | 20.394 | 0.53 | 0.09 |
| 2120 | 610.5 | 20.300 | 0.52 | 0.04 |
| 2160 | 613.6 | 20.415 | 0.51 | 0.04 |
| 2200 | 644.9 | 20.640 | 0.48 | 0.19 |
| 2240 | 682.4 | 20.793 | 0.45 | 0.32 |
| 2280 | 674.6 | 20.670 | 0.45 | 0.21 |
| 2320 | 689.8 | 21.120 | 0.40 | 0.33 |
| 2360 | 716.4 | 21.187 | 0.39 | 0.45 |
| 2400 | 746.9 | 21.723 | 0.38 | 0.58 |
| 2440 | 778.2 | 21.912 | 0.22 | 1.24 |
| 2480 | 801.5 | 22.360 | 0.14 | 2.43 |
| 2520 | 829.0 | 22.861 | 0.07 | 3.62 |
| 2560 | 837.2 | 23.023 | 0.03 | 4.94 |
| 2600 | 879.2 | 23.991 | 0.03 | 6.19 |
| 2640 | 882.4 | 23.813 | 0.01 | 6.55 |
| 2680 | 889.3 | 23.553 | -0.01 | 7.01 |
| 2720 | 926.7 | 23.883 | 0.00 | 8.45 |

Read in the same way, the runs give:

| Run | Order lost (K) | Flows (K) |
| --- | --- | --- |
| 1 | 2440 | 2440 |
| 2 | 2400 | 2400 |
| 3 | 2440 | 2480 |

Over 3 independent heating runs the order was lost at 2427 ± 20 K. That error is the runs' scatter, and leaves out the potential's own. It is the standard error of the mean, or half the step between rows if that is larger.

The potential refused configurations in the runs with the melt. So there is no melting point, and the heating gives only an upper bound on where this structure survives.

### Runs at fixed temperatures

Independent runs began from the crystal at rest. Each settled for 10 ps and was measured for 20 ps at zero pressure, and then ran for 20 ps in its mean cell with a weak thermostat, so that the vibrations are undisturbed. The temperatures were chosen from the runs above. The enthalpy is measured from the crystal at rest, and errors are from five blocks.

| T set (K) | T found (K) | Enthalpy (meV/atom) | V (Å³/atom) | a (Å) | b (Å) | c (Å) | α (°) | β (°) | γ (°) |
| --- | --- | --- | --- | --- | --- | --- | --- | --- | --- |
| 300 | 300 | 78.8 ± 1.2 | 17.745 ± 0.020 | 8.923 ± 0.005 | 9.143 ± 0.005 | 12.380 ± 0.021 | 89.98 ± 0.12 | 108.42 ± 0.05 | 90.06 ± 0.06 |
| 700 | 703 | 188.3 ± 1.9 | 18.155 ± 0.012 | 9.005 ± 0.013 | 9.188 ± 0.014 | 12.490 ± 0.019 | 90.11 ± 0.05 | 108.41 ± 0.14 | 89.87 ± 0.09 |
| 1125 | 1129 | 307.9 ± 1.9 | 18.641 ± 0.027 | 9.083 ± 0.013 | 9.233 ± 0.007 | 12.685 ± 0.030 | 89.88 ± 0.18 | 108.86 ± 0.19 | 89.92 ± 0.11 |
| 1550 | 1535 | 440.4 ± 1.7 | 19.284 ± 0.041 | 9.184 ± 0.017 | 9.327 ± 0.010 | 12.881 ± 0.017 | 89.58 ± 0.21 | 109.25 ± 0.43 | 90.03 ± 0.13 |
| 1950 | 1961 | 598.6 ± 3.1 | 20.186 ± 0.038 | 9.298 ± 0.048 | 9.433 ± 0.055 | 13.242 ± 0.037 | 90.07 ± 0.26 | 110.12 ± 0.29 | 89.93 ± 0.11 |

A run that is still changing shows a drift. These are successive tenths of each measured stretch, as the enthalpy in meV per atom and V in Å³ per atom.

| Tenth | 300 K | 700 K | 1125 K | 1550 K | 1950 K |
| --- | --- | --- | --- | --- | --- |
| 1 | 85.6, 17.813 | 183.1, 18.233 | 308.0, 18.532 | 445.9, 19.324 | 611.7, 20.493 |
| 2 | 79.2, 17.818 | 183.0, 18.145 | 311.4, 18.625 | 429.3, 19.106 | 604.7, 20.051 |
| 3 | 77.4, 17.766 | 186.2, 18.169 | 314.1, 18.701 | 439.8, 19.251 | 586.0, 20.138 |
| 4 | 77.0, 17.746 | 185.3, 18.163 | 306.8, 18.707 | 440.9, 19.321 | 607.3, 20.276 |
| 5 | 79.1, 17.719 | 186.9, 18.111 | 298.5, 18.688 | 439.8, 19.396 | 609.7, 20.340 |
| 6 | 80.7, 17.752 | 189.4, 18.184 | 302.9, 18.596 | 442.6, 19.434 | 592.9, 20.050 |
| 7 | 82.3, 17.730 | 188.8, 18.153 | 306.4, 18.746 | 436.4, 19.197 | 584.8, 20.099 |
| 8 | 76.0, 17.696 | 192.1, 18.150 | 307.5, 18.649 | 456.4, 19.447 | 594.2, 19.984 |
| 9 | 75.4, 17.710 | 195.9, 18.147 | 313.2, 18.515 | 439.7, 19.175 | 596.9, 20.262 |
| 10 | 75.4, 17.699 | 192.5, 18.091 | 310.1, 18.648 | 433.5, 19.190 | 598.2, 20.166 |

Straight lines were put through the runs at 300, 700 and 1125 K. They take the two coldest runs, and further ones for as long as the framework stands, no element diffuses and the relaxed frame stays within 3 meV per atom of the coldest's (below). A line's slope is Σ (T − T̄) y / Σ (T − T̄)², where T is the temperature found and Σ (T − T̄)² = 343709 K². With y = ln V, the volume's expansion is 20.426/343709 = 59 ± 2 × 10⁻⁶/K. The same for a, b and c gives 21 ± 2, 12 ± 1 and 29 ± 4 × 10⁻⁶/K. With y the enthalpy in meV, the heat capacity is 94980/343709 = 0.2763 meV/K per atom, or 3.21 ± 0.03 k. The errors are from the blocks' errors, or from the points' scatter about the line where that is larger. These are means over that range with classical nuclei, and a classical harmonic crystal has exactly 3 k.

### Whether it survives

The last frame of each run was relaxed at 0 K, cell and all. A crystal that only vibrated returns to its starting energy, one that gathered defects ends above it, and an end below it is a lower structure or distortion that this box can hold. The framework counts as standing if the order's mean over the atoms is over 0.2 and some element's is over 0.3.

| T (K) | O order | Se order | Ba order | Eu order | Mean order | Relaxed energy (meV/atom) | Relaxed V (Å³/atom) | Atoms off their sites |
| --- | --- | --- | --- | --- | --- | --- | --- | --- |
| 300 | 0.97 | 0.98 | 0.98 | 0.99 | 0.97 | 0.0 | 17.481 | 0 |
| 700 | 0.91 | 0.94 | 0.94 | 0.98 | 0.93 | 0.0 | 17.478 | 24 O |
| 1125 | 0.82 | 0.88 | 0.88 | 0.97 | 0.85 | 1.4 | 17.490 | 28 O |
| 1550 | 0.61 | 0.78 | 0.80 | 0.95 | 0.69 | 14.7 | 17.729 | 121 O, 1 Ba |
| 1950 | 0.39 | 0.53 | 0.56 | 0.82 | 0.47 | 45.4 | 17.803 | 139 O, 16 Se, 24 Ba, 4 Eu |

The framework stood for 50 ps at 300, 700, 1125, 1550 and 1950 K. Relaxed at 0 K, the last frame from 300 K returned to the starting structure. That from 1950 K ended 45.4 meV per atom above the starting structure, with 183 atoms more than 0.7 Å from any starting site of their element, and 1125 and 1550 K gave a higher state too. That from 700 K ended level with the starting structure, with 24 atoms more than 0.7 Å from any starting site of their element. O changed place at 1550 and 1950 K without travelling far, whether by hops, by groups that turn or by a part that slid. Most Se atoms were at some time over 1 Å from their first site at 1950 K, though no D was resolved. Wide swings, groups that turn or tilt, and a few hops can each do that. Ba diffused through the standing framework at 1950 K, with D = 2.1 × 10⁻⁶ cm²/s at 1950 K.

### Thermal motion

The atoms' paths were followed over the last 40 ps of each run.

The mean squared displacement of O, in Å²:

| Time (ps) | 300 K | 700 K | 1125 K | 1550 K | 1950 K |
| --- | --- | --- | --- | --- | --- |
| 0.05 | 0.052 | 0.124 | 0.202 | 0.281 | 0.365 |
| 0.10 | 0.093 | 0.232 | 0.385 | 0.552 | 0.750 |
| 0.15 | 0.098 | 0.266 | 0.469 | 0.733 | 1.077 |
| 0.25 | 0.101 | 0.278 | 0.504 | 0.886 | 1.490 |
| 0.45 | 0.091 | 0.275 | 0.509 | 1.021 | 1.990 |
| 0.75 | 0.087 | 0.264 | 0.474 | 1.116 | 2.460 |
| 1.35 | 0.089 | 0.269 | 0.503 | 1.343 | 3.134 |
| 2.30 | 0.093 | 0.270 | 0.486 | 1.595 | 3.804 |
| 4.00 | 0.090 | 0.271 | 0.498 | 2.008 | 4.418 |
| 6.00 | 0.093 | 0.272 | 0.505 | 2.362 | 4.790 |
| 8.00 | 0.086 | 0.273 | 0.517 | 2.616 | 5.006 |
| 10.00 | 0.087 | 0.277 | 0.546 | 2.789 | 4.958 |
| 12.00 | 0.088 | 0.270 | 0.537 | 2.952 | 4.964 |
| 14.00 | 0.090 | 0.269 | 0.561 | 3.123 | 5.068 |
| 16.00 | 0.084 | 0.268 | 0.576 | 3.262 | 5.000 |

The mean squared displacement of Se, in Å²:

| Time (ps) | 300 K | 700 K | 1125 K | 1550 K | 1950 K |
| --- | --- | --- | --- | --- | --- |
| 0.05 | 0.015 | 0.036 | 0.059 | 0.082 | 0.108 |
| 0.10 | 0.040 | 0.097 | 0.161 | 0.230 | 0.314 |
| 0.15 | 0.053 | 0.132 | 0.230 | 0.347 | 0.510 |
| 0.25 | 0.051 | 0.137 | 0.253 | 0.428 | 0.733 |
| 0.45 | 0.048 | 0.134 | 0.251 | 0.455 | 0.908 |
| 0.75 | 0.041 | 0.116 | 0.218 | 0.433 | 0.996 |
| 1.35 | 0.043 | 0.125 | 0.238 | 0.461 | 1.101 |
| 2.30 | 0.046 | 0.122 | 0.217 | 0.457 | 1.205 |
| 4.00 | 0.044 | 0.124 | 0.224 | 0.482 | 1.288 |
| 6.00 | 0.047 | 0.124 | 0.217 | 0.496 | 1.383 |
| 8.00 | 0.042 | 0.124 | 0.223 | 0.490 | 1.404 |
| 10.00 | 0.044 | 0.124 | 0.239 | 0.485 | 1.469 |
| 12.00 | 0.045 | 0.120 | 0.220 | 0.495 | 1.438 |
| 14.00 | 0.045 | 0.118 | 0.233 | 0.488 | 1.564 |
| 16.00 | 0.040 | 0.119 | 0.235 | 0.495 | 1.414 |

The mean squared displacement of Ba, in Å²:

| Time (ps) | 300 K | 700 K | 1125 K | 1550 K | 1950 K |
| --- | --- | --- | --- | --- | --- |
| 0.05 | 0.013 | 0.030 | 0.048 | 0.066 | 0.086 |
| 0.10 | 0.040 | 0.097 | 0.158 | 0.216 | 0.281 |
| 0.15 | 0.067 | 0.164 | 0.271 | 0.374 | 0.496 |
| 0.25 | 0.088 | 0.228 | 0.392 | 0.566 | 0.806 |
| 0.45 | 0.058 | 0.166 | 0.312 | 0.537 | 0.997 |
| 0.75 | 0.062 | 0.172 | 0.295 | 0.506 | 1.075 |
| 1.35 | 0.059 | 0.166 | 0.307 | 0.527 | 1.229 |
| 2.30 | 0.064 | 0.166 | 0.285 | 0.518 | 1.429 |
| 4.00 | 0.061 | 0.167 | 0.284 | 0.535 | 1.672 |
| 6.00 | 0.064 | 0.170 | 0.286 | 0.555 | 1.981 |
| 8.00 | 0.059 | 0.172 | 0.290 | 0.553 | 2.223 |
| 10.00 | 0.059 | 0.170 | 0.299 | 0.548 | 2.480 |
| 12.00 | 0.058 | 0.165 | 0.292 | 0.560 | 2.653 |
| 14.00 | 0.060 | 0.158 | 0.282 | 0.555 | 3.091 |
| 16.00 | 0.058 | 0.168 | 0.316 | 0.561 | 3.094 |

The mean squared displacement of Eu, in Å²:

| Time (ps) | 300 K | 700 K | 1125 K | 1550 K | 1950 K |
| --- | --- | --- | --- | --- | --- |
| 0.05 | 0.010 | 0.024 | 0.040 | 0.054 | 0.072 |
| 0.10 | 0.027 | 0.063 | 0.108 | 0.150 | 0.208 |
| 0.15 | 0.034 | 0.081 | 0.146 | 0.212 | 0.316 |
| 0.25 | 0.035 | 0.086 | 0.158 | 0.242 | 0.420 |
| 0.45 | 0.034 | 0.088 | 0.160 | 0.246 | 0.495 |
| 0.75 | 0.035 | 0.091 | 0.156 | 0.247 | 0.530 |
| 1.35 | 0.029 | 0.081 | 0.160 | 0.258 | 0.607 |
| 2.30 | 0.035 | 0.083 | 0.136 | 0.236 | 0.638 |
| 4.00 | 0.035 | 0.079 | 0.143 | 0.250 | 0.647 |
| 6.00 | 0.034 | 0.084 | 0.136 | 0.258 | 0.742 |
| 8.00 | 0.030 | 0.095 | 0.142 | 0.257 | 0.745 |
| 10.00 | 0.028 | 0.084 | 0.155 | 0.260 | 0.789 |
| 12.00 | 0.031 | 0.081 | 0.134 | 0.247 | 0.786 |
| 14.00 | 0.034 | 0.082 | 0.156 | 0.254 | 0.882 |
| 16.00 | 0.035 | 0.083 | 0.149 | 0.262 | 0.764 |

U is the variance of an atom's position along one direction, for the atoms that kept to one site, with their mean position over each picosecond within 1 Å of it, and B = 8π²U is the thermal factor that diffraction would measure. Their errors are from the scatter among copies of one site, and from how far the run was off its temperature, and are doubled, since the copies don't move independently. The counts and the furthest move compare an atom's mean position in the last picosecond with that in the first, so they leave out vibration and fast turning. D is a sixth of the slope of the mean squared displacement, between a tenth and four tenths of the run. It is resolved if it's over three times its error, from resampling the atoms, and ten atoms went beyond 2 Å, or if it's over twice its error and five went beyond 6 Å. The element then diffuses if two went beyond 6 Å, and otherwise D is an upper limit. Short of that, it changes place if any atom went beyond 2 Å, and strays if over a quarter of its atoms didn't keep to one site. Otherwise it vibrates, off its site if half its atoms ended over 0.5 Å from any.

| T (K) | Element | Atoms | Kept one site | Median from a site (Å) | U (Å²) | B (Å²) | Over 2 Å | Over 6 Å | Furthest (Å) | D (cm²/s) | Verdict |
| --- | --- | --- | --- | --- | --- | --- | --- | --- | --- | --- | --- |
| 300 | O | 256 | 256 | 0.05 | 0.0150 ± 0.0001 | 1.18 ± 0.01 | 0 | 0 | 0.1 | not resolved | vibrates |
| 300 | Se | 64 | 64 | 0.04 | 0.0074 ± 0.0001 | 0.58 ± 0.01 | 0 | 0 | 0.1 | not resolved | vibrates |
| 300 | Ba | 80 | 80 | 0.05 | 0.0101 ± 0.0001 | 0.80 ± 0.01 | 0 | 0 | 0.1 | not resolved | vibrates |
| 300 | Eu | 32 | 32 | 0.04 | 0.0052 ± 0.0001 | 0.41 ± 0.01 | 0 | 0 | 0.1 | not resolved | vibrates |
| 700 | O | 256 | 256 | 0.13 | 0.0446 ± 0.0004 | 3.52 ± 0.03 | 0 | 0 | 0.5 | not resolved | vibrates |
| 700 | Se | 64 | 64 | 0.07 | 0.0201 ± 0.0003 | 1.59 ± 0.02 | 0 | 0 | 0.2 | not resolved | vibrates |
| 700 | Ba | 80 | 80 | 0.10 | 0.0276 ± 0.0004 | 2.18 ± 0.03 | 0 | 0 | 0.3 | not resolved | vibrates |
| 700 | Eu | 32 | 32 | 0.04 | 0.0135 ± 0.0002 | 1.07 ± 0.02 | 0 | 0 | 0.2 | not resolved | vibrates |
| 1125 | O | 256 | 239 | 0.20 | 0.0788 ± 0.0011 | 6.22 ± 0.09 | 7 | 0 | 2.5 | not resolved | changes place |
| 1125 | Se | 64 | 64 | 0.11 | 0.0379 ± 0.0008 | 2.99 ± 0.07 | 0 | 0 | 0.3 | not resolved | vibrates |
| 1125 | Ba | 80 | 80 | 0.14 | 0.0495 ± 0.0009 | 3.91 ± 0.07 | 0 | 0 | 0.3 | not resolved | vibrates |
| 1125 | Eu | 32 | 32 | 0.09 | 0.0248 ± 0.0005 | 1.96 ± 0.04 | 0 | 0 | 0.2 | not resolved | vibrates |
| 1550 | O | 256 | 72 | 0.47 | 0.0877 ± 0.0020 | 6.92 ± 0.16 | 120 | 0 | 3.8 | at most 1.67e-6 ± 1.24e-7 | changes place |
| 1550 | Se | 64 | 63 | 0.27 | 0.0802 ± 0.0028 | 6.33 ± 0.22 | 0 | 0 | 0.6 | not resolved | vibrates |
| 1550 | Ba | 80 | 78 | 0.24 | 0.0873 ± 0.0025 | 6.89 ± 0.20 | 1 | 0 | 3.3 | not resolved | changes place |
| 1550 | Eu | 32 | 32 | 0.12 | 0.0417 ± 0.0012 | 3.30 ± 0.09 | 0 | 0 | 0.3 | not resolved | vibrates |
| 1950 | O | 256 | 51 | 0.85 | 0.1337 ± 0.0030 | 10.56 ± 0.24 | 109 | 0 | 5.0 | at most 6.73e-7 ± 1.06e-7 | changes place |
| 1950 | Se | 64 | 25 | 0.45 | 0.1647 ± 0.0063 | 13.00 ± 0.50 | 1 | 0 | 3.1 | not resolved | changes place |
| 1950 | Ba | 80 | 37 | 0.46 | 0.1492 ± 0.0073 | 11.78 ± 0.58 | 22 | 3 | 8.5 | 2.06e-6 ± 5.99e-7 | diffuses |
| 1950 | Eu | 32 | 28 | 0.23 | 0.0913 ± 0.0045 | 7.21 ± 0.35 | 2 | 0 | 3.3 | not resolved | changes place |

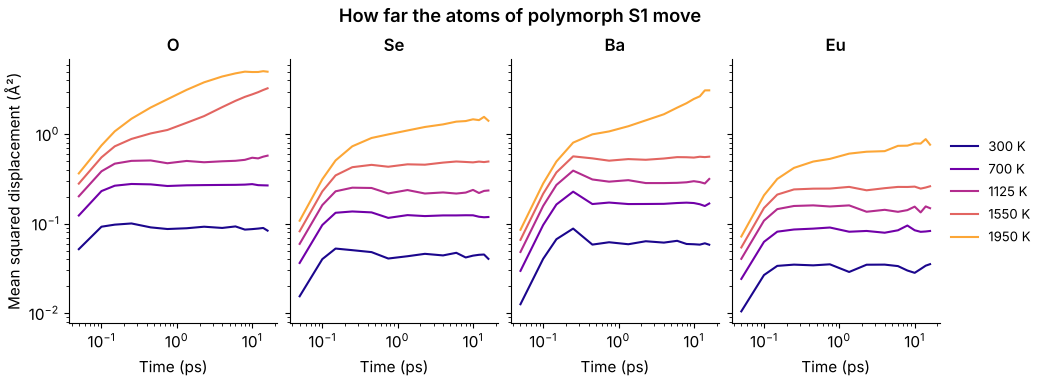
Each element's mean squared displacement against time in polymorph S1, with no defects put in. A level line is bounded motion, such as vibration or a group's turning, and one that keeps rising is hopping, diffusion or the sliding of layers or chains.

### Radial distributions

g(r) is the density of one element's atoms at a distance r from another's, over their mean density. It was gathered in the mean cell in steps of 0.05 Å, and is printed in steps of 0.1 Å from the first that isn't empty.

At 300 K:

| r (Å) | O–O | O–Se | O–Ba | O–Eu | Se–Se | Se–Ba | Se–Eu | Ba–Ba | Ba–Eu | Eu–Eu |
| --- | --- | --- | --- | --- | --- | --- | --- | --- | --- | --- |
| 1.55 | 0 | 0.03 | 0 | 0 | 0 | 0 | 0 | 0 | 0 | 0 |
| 1.65 | 0 | 13.37 | 0 | 0 | 0 | 0 | 0 | 0 | 0 | 0 |
| 1.75 | 0 | 11.28 | 0 | 0 | 0 | 0 | 0 | 0 | 0 | 0 |
| 1.85 | 0 | 0.09 | 0 | 0 | 0 | 0 | 0 | 0 | 0 | 0 |
| 1.95 | 0 | 0 | 0 | 0 | 0 | 0 | 0 | 0 | 0 | 0 |
| 2.05 | 0 | 0 | 0 | 0.01 | 0 | 0 | 0 | 0 | 0 | 0 |
| 2.15 | 0 | 0 | 0 | 1.72 | 0 | 0 | 0 | 0 | 0 | 0 |
| 2.25 | 0 | 0 | 0 | 9.83 | 0 | 0 | 0 | 0 | 0 | 0 |
| 2.35 | 0 | 0 | 0 | 10.59 | 0 | 0 | 0 | 0 | 0 | 0 |
| 2.45 | 0.17 | 0 | 0.06 | 3.87 | 0 | 0 | 0 | 0 | 0 | 0 |
| 2.55 | 2.04 | 0 | 0.87 | 0.52 | 0 | 0 | 0 | 0 | 0 | 0 |
| 2.65 | 2.53 | 0.14 | 3.21 | 0.03 | 0 | 0 | 0 | 0 | 0 | 0 |
| 2.75 | 0.61 | 0.75 | 5.30 | 0 | 0 | 0 | 0 | 0 | 0 | 0 |
| 2.85 | 0.57 | 1.73 | 4.87 | 0 | 0 | 0 | 0 | 0 | 0 | 0 |
| 2.95 | 1.24 | 1.79 | 3.68 | 0 | 0 | 0 | 0 | 0 | 0 | 0 |
| 3.05 | 1.86 | 0.91 | 2.63 | 0 | 0 | 0 | 0 | 0 | 0 | 0 |
| 3.15 | 2.37 | 0.24 | 2.00 | 0 | 0 | 0 | 0 | 0 | 0 | 0 |
| 3.25 | 2.30 | 0.05 | 1.55 | 0.02 | 0 | 0 | 0 | 0 | 0 | 0 |
| 3.35 | 1.79 | 0.03 | 1.25 | 0.02 | 0 | 0.19 | 0 | 0 | 0.01 | 0 |
| 3.45 | 1.17 | 0.07 | 1.02 | 0.04 | 0 | 1.67 | 0 | 0 | 0.48 | 0 |
| 3.55 | 0.72 | 0.15 | 0.79 | 0.09 | 0.01 | 5.42 | 0.05 | 0 | 3.90 | 0 |
| 3.65 | 0.53 | 0.21 | 0.66 | 0.17 | 0.16 | 7.73 | 0.36 | 0.03 | 11.09 | 0 |
| 3.75 | 0.50 | 0.21 | 0.56 | 0.27 | 1.01 | 7.52 | 1.98 | 0.21 | 12.37 | 0 |
| 3.85 | 0.56 | 0.20 | 0.41 | 0.35 | 1.98 | 5.42 | 2.83 | 1.14 | 8.20 | 0 |
| 3.95 | 0.62 | 0.22 | 0.28 | 0.35 | 2.01 | 3.16 | 2.95 | 2.63 | 4.57 | 0 |
| 4.05 | 0.63 | 0.37 | 0.17 | 0.33 | 0.84 | 1.40 | 2.90 | 2.42 | 1.77 | 0 |
| 4.15 | 0.56 | 0.66 | 0.17 | 0.52 | 0.32 | 0.30 | 1.14 | 1.49 | 0.59 | 0 |
| 4.25 | 0.49 | 0.84 | 0.16 | 0.95 | 0.70 | 0.03 | 0.12 | 1.18 | 0.07 | 0.24 |
| 4.35 | 0.51 | 1.27 | 0.13 | 1.22 | 2.39 | 0 | 0 | 1.81 | 0.01 | 3.54 |
| 4.45 | 0.85 | 1.84 | 0.11 | 1.22 | 4.97 | 0 | 0 | 2.60 | 0 | 13.07 |
| 4.55 | 1.31 | 2.43 | 0.24 | 1.37 | 5.75 | 0 | 0 | 3.18 | 0 | 13.68 |
| 4.65 | 1.37 | 2.52 | 0.58 | 1.88 | 3.55 | 0 | 0 | 2.53 | 0 | 5.87 |
| 4.75 | 1.17 | 1.94 | 0.91 | 2.46 | 1.09 | 0 | 0 | 1.33 | 0 | 0.95 |
| 4.85 | 1.09 | 1.28 | 1.03 | 2.36 | 0.15 | 0 | 0 | 0.40 | 0 | 0.04 |
| 4.95 | 1.11 | 1.02 | 1.04 | 1.82 | 0 | 0 | 0 | 0.12 | 0 | 0.01 |
| 5.05 | 1.21 | 0.97 | 1.22 | 1.39 | 0 | 0 | 0 | 0.01 | 0 | 0 |
| 5.15 | 1.27 | 1.03 | 1.49 | 1.52 | 0 | 0 | 0 | 0 | 0 | 0 |
| 5.25 | 1.26 | 1.02 | 1.56 | 1.79 | 0.02 | 0 | 0 | 0 | 0 | 0 |
| 5.35 | 1.25 | 1.01 | 1.57 | 1.80 | 0.07 | 0 | 0 | 0.02 | 0 | 0 |
| 5.45 | 1.17 | 1.05 | 1.53 | 1.27 | 0.25 | 0 | 0.01 | 0.08 | 0 | 0 |
| 5.55 | 1.12 | 0.88 | 1.39 | 0.70 | 0.50 | 0 | 0.15 | 0.37 | 0 | 0 |
| 5.65 | 1.06 | 0.64 | 1.19 | 0.36 | 0.96 | 0 | 0.95 | 0.97 | 0 | 0 |
| 5.75 | 1.06 | 0.48 | 1.11 | 0.26 | 1.43 | 0 | 2.58 | 1.84 | 0 | 0 |
| 5.85 | 0.99 | 0.56 | 1.03 | 0.39 | 1.74 | 0 | 3.67 | 2.41 | 0 | 0 |
| 5.95 | 0.85 | 0.83 | 0.92 | 0.63 | 1.64 | 0 | 3.86 | 2.35 | 0 | 0 |

At 700 K:

| r (Å) | O–O | O–Se | O–Ba | O–Eu | Se–Se | Se–Ba | Se–Eu | Ba–Ba | Ba–Eu | Eu–Eu |
| --- | --- | --- | --- | --- | --- | --- | --- | --- | --- | --- |
| 1.55 | 0 | 0.40 | 0 | 0 | 0 | 0 | 0 | 0 | 0 | 0 |
| 1.65 | 0 | 12.19 | 0 | 0 | 0 | 0 | 0 | 0 | 0 | 0 |
| 1.75 | 0 | 11.64 | 0 | 0 | 0 | 0 | 0 | 0 | 0 | 0 |
| 1.85 | 0 | 0.97 | 0 | 0 | 0 | 0 | 0 | 0 | 0 | 0 |
| 1.95 | 0 | 0.01 | 0 | 0 | 0 | 0 | 0 | 0 | 0 | 0 |
| 2.05 | 0 | 0 | 0 | 0.36 | 0 | 0 | 0 | 0 | 0 | 0 |
| 2.15 | 0 | 0 | 0 | 3.25 | 0 | 0 | 0 | 0 | 0 | 0 |
| 2.25 | 0 | 0 | 0 | 8.38 | 0 | 0 | 0 | 0 | 0 | 0 |
| 2.35 | 0.05 | 0 | 0.05 | 8.29 | 0 | 0 | 0 | 0 | 0 | 0 |
| 2.45 | 0.53 | 0.02 | 0.40 | 4.49 | 0 | 0 | 0 | 0 | 0 | 0 |
| 2.55 | 1.68 | 0.08 | 1.55 | 1.65 | 0 | 0 | 0 | 0 | 0 | 0 |
| 2.65 | 2.11 | 0.29 | 3.01 | 0.45 | 0 | 0 | 0 | 0 | 0 | 0 |
| 2.75 | 1.20 | 0.69 | 4.02 | 0.11 | 0 | 0 | 0 | 0 | 0 | 0 |
| 2.85 | 0.83 | 1.09 | 4.15 | 0.05 | 0 | 0 | 0 | 0 | 0 | 0 |
| 2.95 | 1.15 | 1.20 | 3.60 | 0.03 | 0 | 0 | 0 | 0 | 0 | 0 |
| 3.05 | 1.64 | 1.00 | 2.96 | 0.02 | 0 | 0 | 0 | 0 | 0 | 0 |
| 3.15 | 2.02 | 0.67 | 2.31 | 0.04 | 0 | 0.01 | 0 | 0 | 0 | 0 |
| 3.25 | 2.05 | 0.33 | 1.80 | 0.03 | 0 | 0.15 | 0.03 | 0 | 0.03 | 0 |
| 3.35 | 1.70 | 0.17 | 1.39 | 0.06 | 0 | 0.87 | 0.07 | 0 | 0.29 | 0 |
| 3.45 | 1.32 | 0.12 | 1.11 | 0.08 | 0.01 | 2.27 | 0.12 | 0.01 | 1.53 | 0 |
| 3.55 | 0.92 | 0.12 | 0.88 | 0.12 | 0.05 | 4.40 | 0.35 | 0.08 | 4.91 | 0 |
| 3.65 | 0.70 | 0.17 | 0.72 | 0.16 | 0.26 | 6.02 | 0.75 | 0.21 | 8.66 | 0 |
| 3.75 | 0.56 | 0.20 | 0.53 | 0.21 | 0.56 | 5.99 | 1.44 | 0.67 | 10.40 | 0 |
| 3.85 | 0.53 | 0.25 | 0.40 | 0.26 | 1.01 | 5.33 | 2.34 | 1.10 | 7.94 | 0 |
| 3.95 | 0.54 | 0.33 | 0.30 | 0.35 | 1.30 | 3.96 | 3.00 | 1.66 | 5.21 | 0 |
| 4.05 | 0.55 | 0.44 | 0.24 | 0.47 | 1.42 | 2.27 | 2.37 | 1.91 | 2.70 | 0 |
| 4.15 | 0.57 | 0.64 | 0.19 | 0.58 | 1.24 | 1.11 | 1.38 | 1.80 | 1.26 | 0.06 |
| 4.25 | 0.60 | 0.94 | 0.17 | 0.82 | 1.58 | 0.48 | 0.59 | 1.77 | 0.50 | 0.60 |
| 4.35 | 0.72 | 1.30 | 0.20 | 0.96 | 2.41 | 0.12 | 0.15 | 1.98 | 0.19 | 3.86 |
| 4.45 | 0.94 | 1.66 | 0.24 | 1.05 | 3.94 | 0.07 | 0.02 | 2.23 | 0.04 | 9.55 |
| 4.55 | 1.14 | 2.00 | 0.35 | 1.14 | 4.00 | 0.01 | 0.01 | 2.39 | 0.02 | 11.40 |
| 4.65 | 1.24 | 2.04 | 0.53 | 1.37 | 3.26 | 0 | 0 | 2.17 | 0 | 7.95 |
| 4.75 | 1.20 | 1.88 | 0.73 | 1.76 | 2.37 | 0 | 0 | 1.51 | 0 | 3.37 |
| 4.85 | 1.13 | 1.55 | 0.85 | 2.14 | 1.04 | 0 | 0 | 0.99 | 0 | 0.85 |
| 4.95 | 1.13 | 1.29 | 1.03 | 2.34 | 0.33 | 0 | 0 | 0.51 | 0 | 0.07 |
| 5.05 | 1.12 | 1.12 | 1.21 | 2.37 | 0.12 | 0 | 0 | 0.21 | 0 | 0.02 |
| 5.15 | 1.17 | 1.05 | 1.37 | 2.23 | 0.04 | 0 | 0 | 0.09 | 0 | 0 |
| 5.25 | 1.18 | 0.98 | 1.54 | 1.94 | 0.03 | 0 | 0.01 | 0.04 | 0 | 0 |
| 5.35 | 1.21 | 0.92 | 1.60 | 1.55 | 0.08 | 0 | 0.04 | 0.09 | 0 | 0 |
| 5.45 | 1.19 | 0.90 | 1.60 | 1.08 | 0.22 | 0 | 0.10 | 0.23 | 0 | 0 |
| 5.55 | 1.19 | 0.85 | 1.43 | 0.71 | 0.40 | 0 | 0.43 | 0.50 | 0 | 0 |
| 5.65 | 1.13 | 0.75 | 1.30 | 0.51 | 0.71 | 0 | 1.12 | 0.90 | 0 | 0 |
| 5.75 | 1.07 | 0.67 | 1.10 | 0.43 | 1.06 | 0 | 2.10 | 1.41 | 0 | 0 |
| 5.85 | 0.99 | 0.69 | 1.00 | 0.47 | 1.31 | 0.01 | 3.14 | 1.83 | 0 | 0 |
| 5.95 | 0.94 | 0.84 | 0.90 | 0.55 | 1.68 | 0.03 | 3.62 | 2.10 | 0 | 0.02 |

At 1125 K:

| r (Å) | O–O | O–Se | O–Ba | O–Eu | Se–Se | Se–Ba | Se–Eu | Ba–Ba | Ba–Eu | Eu–Eu |
| --- | --- | --- | --- | --- | --- | --- | --- | --- | --- | --- |
| 1.55 | 0 | 0.99 | 0 | 0 | 0 | 0 | 0 | 0 | 0 | 0 |
| 1.65 | 0 | 11.39 | 0 | 0 | 0 | 0 | 0 | 0 | 0 | 0 |
| 1.75 | 0 | 11.13 | 0 | 0 | 0 | 0 | 0 | 0 | 0 | 0 |
| 1.85 | 0 | 2.11 | 0 | 0 | 0 | 0 | 0 | 0 | 0 | 0 |
| 1.95 | 0 | 0.12 | 0 | 0.06 | 0 | 0 | 0 | 0 | 0 | 0 |
| 2.05 | 0 | 0 | 0 | 0.93 | 0 | 0 | 0 | 0 | 0 | 0 |
| 2.15 | 0 | 0 | 0 | 3.74 | 0 | 0 | 0 | 0 | 0 | 0 |
| 2.25 | 0.01 | 0 | 0.02 | 6.99 | 0 | 0 | 0 | 0 | 0 | 0 |
| 2.35 | 0.16 | 0.01 | 0.24 | 6.61 | 0 | 0 | 0 | 0 | 0 | 0 |
| 2.45 | 0.68 | 0.05 | 0.89 | 4.73 | 0 | 0 | 0 | 0 | 0 | 0 |
| 2.55 | 1.54 | 0.15 | 2.00 | 2.44 | 0 | 0 | 0 | 0 | 0 | 0 |
| 2.65 | 1.87 | 0.35 | 2.98 | 1.09 | 0 | 0 | 0 | 0 | 0 | 0 |
| 2.75 | 1.39 | 0.61 | 3.45 | 0.46 | 0 | 0 | 0 | 0 | 0 | 0 |
| 2.85 | 1.08 | 0.78 | 3.53 | 0.18 | 0 | 0 | 0 | 0 | 0 | 0 |
| 2.95 | 1.15 | 0.85 | 3.21 | 0.10 | 0 | 0 | 0 | 0 | 0 | 0 |
| 3.05 | 1.42 | 0.86 | 2.75 | 0.06 | 0 | 0.03 | 0 | 0 | 0 | 0 |
| 3.15 | 1.63 | 0.68 | 2.23 | 0.06 | 0 | 0.12 | 0.02 | 0 | 0.02 | 0 |
| 3.25 | 1.75 | 0.52 | 1.87 | 0.06 | 0 | 0.46 | 0.02 | 0 | 0.10 | 0 |
| 3.35 | 1.61 | 0.37 | 1.51 | 0.09 | 0.01 | 1.27 | 0.11 | 0.01 | 0.64 | 0 |
| 3.45 | 1.37 | 0.25 | 1.21 | 0.08 | 0.04 | 2.36 | 0.26 | 0.07 | 2.35 | 0 |
| 3.55 | 1.10 | 0.21 | 1.00 | 0.13 | 0.08 | 3.87 | 0.50 | 0.14 | 4.84 | 0 |
| 3.65 | 0.90 | 0.16 | 0.82 | 0.17 | 0.20 | 4.99 | 0.75 | 0.35 | 7.12 | 0 |
| 3.75 | 0.72 | 0.22 | 0.63 | 0.18 | 0.36 | 5.07 | 1.34 | 0.65 | 8.29 | 0 |
| 3.85 | 0.63 | 0.27 | 0.51 | 0.25 | 0.65 | 4.86 | 2.17 | 0.96 | 7.50 | 0 |
| 3.95 | 0.58 | 0.34 | 0.39 | 0.35 | 1.00 | 3.82 | 2.47 | 1.40 | 5.80 | 0.02 |
| 4.05 | 0.58 | 0.52 | 0.30 | 0.50 | 1.12 | 2.75 | 2.04 | 1.61 | 3.44 | 0.05 |
| 4.15 | 0.59 | 0.72 | 0.26 | 0.55 | 1.56 | 1.76 | 1.62 | 1.71 | 2.08 | 0.30 |
| 4.25 | 0.64 | 0.99 | 0.24 | 0.67 | 2.21 | 1.07 | 0.88 | 1.99 | 1.16 | 1.28 |
| 4.35 | 0.79 | 1.24 | 0.23 | 0.87 | 2.76 | 0.51 | 0.35 | 2.00 | 0.55 | 4.00 |
| 4.45 | 0.90 | 1.50 | 0.30 | 0.97 | 3.15 | 0.27 | 0.17 | 2.23 | 0.21 | 7.05 |
| 4.55 | 1.05 | 1.69 | 0.43 | 1.17 | 3.24 | 0.13 | 0.08 | 2.14 | 0.08 | 8.82 |
| 4.65 | 1.13 | 1.80 | 0.51 | 1.41 | 2.85 | 0.05 | 0.03 | 1.84 | 0.03 | 8.05 |
| 4.75 | 1.14 | 1.73 | 0.65 | 1.62 | 2.33 | 0.02 | 0.01 | 1.48 | 0.01 | 4.96 |
| 4.85 | 1.14 | 1.58 | 0.81 | 1.93 | 1.72 | 0.01 | 0 | 1.21 | 0 | 2.56 |
| 4.95 | 1.12 | 1.44 | 0.96 | 2.18 | 0.88 | 0 | 0 | 0.81 | 0 | 0.83 |
| 5.05 | 1.12 | 1.27 | 1.18 | 2.28 | 0.48 | 0 | 0 | 0.49 | 0 | 0.25 |
| 5.15 | 1.15 | 1.12 | 1.30 | 2.20 | 0.24 | 0 | 0 | 0.27 | 0 | 0.04 |
| 5.25 | 1.15 | 1.00 | 1.44 | 2.01 | 0.14 | 0 | 0.03 | 0.18 | 0 | 0.01 |
| 5.35 | 1.17 | 0.93 | 1.50 | 1.66 | 0.09 | 0 | 0.09 | 0.25 | 0 | 0 |
| 5.45 | 1.19 | 0.86 | 1.50 | 1.28 | 0.21 | 0 | 0.22 | 0.32 | 0 | 0 |
| 5.55 | 1.16 | 0.82 | 1.44 | 0.93 | 0.34 | 0 | 0.55 | 0.57 | 0 | 0 |
| 5.65 | 1.13 | 0.76 | 1.33 | 0.73 | 0.58 | 0.01 | 1.11 | 0.84 | 0 | 0 |
| 5.75 | 1.09 | 0.76 | 1.18 | 0.59 | 0.85 | 0.01 | 1.90 | 1.15 | 0 | 0 |
| 5.85 | 1.03 | 0.83 | 1.04 | 0.55 | 1.17 | 0.02 | 2.69 | 1.44 | 0 | 0.01 |
| 5.95 | 0.98 | 0.92 | 0.94 | 0.61 | 1.48 | 0.05 | 3.24 | 1.74 | 0.01 | 0.06 |

At 1550 K:

| r (Å) | O–O | O–Se | O–Ba | O–Eu | Se–Se | Se–Ba | Se–Eu | Ba–Ba | Ba–Eu | Eu–Eu |
| --- | --- | --- | --- | --- | --- | --- | --- | --- | --- | --- |
| 1.45 | 0 | 0.01 | 0 | 0 | 0 | 0 | 0 | 0 | 0 | 0 |
| 1.55 | 0 | 1.77 | 0 | 0 | 0 | 0 | 0 | 0 | 0 | 0 |
| 1.65 | 0 | 11.09 | 0 | 0 | 0 | 0 | 0 | 0 | 0 | 0 |
| 1.75 | 0 | 10.20 | 0 | 0 | 0 | 0 | 0 | 0 | 0 | 0 |
| 1.85 | 0 | 2.95 | 0 | 0.01 | 0 | 0 | 0 | 0 | 0 | 0 |
| 1.95 | 0 | 0.44 | 0 | 0.21 | 0 | 0 | 0 | 0 | 0 | 0 |
| 2.05 | 0 | 0.05 | 0 | 1.37 | 0 | 0 | 0 | 0 | 0 | 0 |
| 2.15 | 0.01 | 0.01 | 0.01 | 3.70 | 0 | 0 | 0 | 0 | 0 | 0 |
| 2.25 | 0.06 | 0.01 | 0.14 | 5.87 | 0 | 0 | 0 | 0 | 0 | 0 |
| 2.35 | 0.27 | 0.02 | 0.54 | 5.90 | 0 | 0 | 0 | 0 | 0 | 0 |
| 2.45 | 0.79 | 0.06 | 1.37 | 4.40 | 0 | 0 | 0 | 0 | 0 | 0 |
| 2.55 | 1.40 | 0.14 | 2.29 | 2.78 | 0 | 0 | 0 | 0 | 0 | 0 |
| 2.65 | 1.69 | 0.27 | 2.97 | 1.58 | 0 | 0 | 0 | 0 | 0 | 0 |
| 2.75 | 1.50 | 0.37 | 3.20 | 0.99 | 0 | 0 | 0 | 0 | 0 | 0 |
| 2.85 | 1.27 | 0.56 | 3.07 | 0.53 | 0 | 0.01 | 0 | 0 | 0 | 0 |
| 2.95 | 1.16 | 0.51 | 2.75 | 0.28 | 0 | 0.02 | 0.01 | 0 | 0 | 0 |
| 3.05 | 1.26 | 0.58 | 2.41 | 0.14 | 0.01 | 0.11 | 0.02 | 0 | 0 | 0 |
| 3.15 | 1.44 | 0.60 | 2.05 | 0.14 | 0.01 | 0.29 | 0.12 | 0 | 0.09 | 0 |
| 3.25 | 1.50 | 0.54 | 1.71 | 0.09 | 0.01 | 0.71 | 0.16 | 0.02 | 0.39 | 0 |
| 3.35 | 1.48 | 0.48 | 1.45 | 0.10 | 0.04 | 1.46 | 0.25 | 0.07 | 1.16 | 0 |
| 3.45 | 1.34 | 0.41 | 1.23 | 0.13 | 0.09 | 2.53 | 0.42 | 0.15 | 2.62 | 0 |
| 3.55 | 1.18 | 0.38 | 1.01 | 0.13 | 0.18 | 3.35 | 0.52 | 0.30 | 4.43 | 0 |
| 3.65 | 1.00 | 0.37 | 0.86 | 0.16 | 0.24 | 3.88 | 0.87 | 0.51 | 6.52 | 0 |
| 3.75 | 0.82 | 0.39 | 0.72 | 0.18 | 0.47 | 4.07 | 1.31 | 0.69 | 6.89 | 0 |
| 3.85 | 0.74 | 0.43 | 0.62 | 0.26 | 0.63 | 4.06 | 1.78 | 1.03 | 6.70 | 0 |
| 3.95 | 0.69 | 0.55 | 0.51 | 0.33 | 0.90 | 3.58 | 2.01 | 1.11 | 5.18 | 0.07 |
| 4.05 | 0.70 | 0.69 | 0.47 | 0.37 | 1.27 | 2.91 | 1.99 | 1.55 | 3.89 | 0.09 |
| 4.15 | 0.66 | 0.81 | 0.43 | 0.52 | 1.69 | 2.31 | 1.57 | 1.67 | 2.57 | 0.57 |
| 4.25 | 0.71 | 1.01 | 0.42 | 0.60 | 2.09 | 1.59 | 0.96 | 1.84 | 1.68 | 1.66 |
| 4.35 | 0.77 | 1.21 | 0.43 | 0.71 | 2.30 | 0.99 | 0.59 | 1.84 | 1.06 | 3.72 |
| 4.45 | 0.88 | 1.39 | 0.44 | 0.88 | 2.54 | 0.73 | 0.32 | 1.89 | 0.54 | 5.41 |
| 4.55 | 0.97 | 1.51 | 0.47 | 1.10 | 2.41 | 0.48 | 0.14 | 1.73 | 0.33 | 7.28 |
| 4.65 | 1.02 | 1.53 | 0.56 | 1.23 | 2.35 | 0.29 | 0.12 | 1.66 | 0.18 | 6.74 |
| 4.75 | 1.08 | 1.53 | 0.68 | 1.50 | 2.05 | 0.19 | 0.05 | 1.47 | 0.08 | 5.00 |
| 4.85 | 1.11 | 1.41 | 0.81 | 1.72 | 1.71 | 0.12 | 0.03 | 1.17 | 0.04 | 3.99 |
| 4.95 | 1.10 | 1.32 | 0.93 | 2.02 | 1.35 | 0.06 | 0.04 | 0.94 | 0.02 | 2.17 |
| 5.05 | 1.11 | 1.22 | 1.12 | 2.08 | 1.02 | 0.04 | 0.04 | 0.79 | 0.01 | 1.06 |
| 5.15 | 1.12 | 1.16 | 1.21 | 2.09 | 0.67 | 0.03 | 0.06 | 0.59 | 0.01 | 0.61 |
| 5.25 | 1.12 | 1.03 | 1.28 | 2.04 | 0.59 | 0.02 | 0.15 | 0.52 | 0 | 0.23 |
| 5.35 | 1.15 | 0.96 | 1.36 | 1.79 | 0.50 | 0.01 | 0.28 | 0.50 | 0 | 0.07 |
| 5.45 | 1.14 | 0.91 | 1.42 | 1.48 | 0.45 | 0.01 | 0.50 | 0.57 | 0 | 0.03 |
| 5.55 | 1.13 | 0.89 | 1.34 | 1.25 | 0.47 | 0.01 | 0.67 | 0.68 | 0 | 0.02 |
| 5.65 | 1.13 | 0.86 | 1.29 | 0.99 | 0.56 | 0.01 | 1.13 | 0.81 | 0 | 0 |
| 5.75 | 1.10 | 0.91 | 1.17 | 0.81 | 0.67 | 0.03 | 1.70 | 1.09 | 0.02 | 0 |
| 5.85 | 1.06 | 0.96 | 1.07 | 0.70 | 0.92 | 0.06 | 2.15 | 1.28 | 0.02 | 0.05 |
| 5.95 | 1.03 | 1.00 | 0.97 | 0.71 | 1.15 | 0.09 | 2.44 | 1.46 | 0.03 | 0.10 |

At 1950 K:

| r (Å) | O–O | O–Se | O–Ba | O–Eu | Se–Se | Se–Ba | Se–Eu | Ba–Ba | Ba–Eu | Eu–Eu |
| --- | --- | --- | --- | --- | --- | --- | --- | --- | --- | --- |
| 1.45 | 0 | 0.03 | 0 | 0 | 0 | 0 | 0 | 0 | 0 | 0 |
| 1.55 | 0 | 2.23 | 0 | 0 | 0 | 0 | 0 | 0 | 0 | 0 |
| 1.65 | 0 | 11.12 | 0 | 0 | 0 | 0 | 0 | 0 | 0 | 0 |
| 1.75 | 0 | 9.96 | 0 | 0 | 0 | 0 | 0 | 0 | 0 | 0 |
| 1.85 | 0 | 3.33 | 0 | 0.04 | 0 | 0 | 0 | 0 | 0 | 0 |
| 1.95 | 0 | 0.72 | 0 | 0.50 | 0 | 0 | 0 | 0 | 0 | 0 |
| 2.05 | 0 | 0.15 | 0 | 2.02 | 0 | 0 | 0 | 0 | 0 | 0 |
| 2.15 | 0.01 | 0.02 | 0.05 | 3.92 | 0 | 0 | 0 | 0 | 0 | 0 |
| 2.25 | 0.08 | 0.01 | 0.34 | 5.17 | 0 | 0 | 0 | 0 | 0 | 0 |
| 2.35 | 0.31 | 0.03 | 0.91 | 4.60 | 0 | 0 | 0 | 0 | 0 | 0 |
| 2.45 | 0.81 | 0.06 | 1.81 | 3.83 | 0 | 0 | 0 | 0 | 0 | 0 |
| 2.55 | 1.33 | 0.11 | 2.49 | 2.74 | 0 | 0 | 0 | 0 | 0 | 0 |
| 2.65 | 1.61 | 0.18 | 2.89 | 1.83 | 0 | 0 | 0 | 0 | 0 | 0 |
| 2.75 | 1.53 | 0.25 | 2.83 | 1.18 | 0.01 | 0 | 0.02 | 0 | 0 | 0 |
| 2.85 | 1.29 | 0.31 | 2.64 | 0.82 | 0.01 | 0.02 | 0 | 0 | 0 | 0 |
| 2.95 | 1.20 | 0.34 | 2.29 | 0.60 | 0.01 | 0.08 | 0.05 | 0 | 0.02 | 0.03 |
| 3.05 | 1.18 | 0.40 | 2.00 | 0.39 | 0.05 | 0.27 | 0.12 | 0 | 0.10 | 0 |
| 3.15 | 1.24 | 0.44 | 1.69 | 0.25 | 0.11 | 0.55 | 0.20 | 0.03 | 0.23 | 0.11 |
| 3.25 | 1.28 | 0.50 | 1.42 | 0.21 | 0.24 | 1.01 | 0.30 | 0.06 | 0.70 | 0.23 |
| 3.35 | 1.26 | 0.50 | 1.19 | 0.21 | 0.29 | 1.66 | 0.46 | 0.13 | 1.43 | 0.48 |
| 3.45 | 1.22 | 0.53 | 1.12 | 0.20 | 0.40 | 2.33 | 0.68 | 0.20 | 2.45 | 0.55 |
| 3.55 | 1.17 | 0.56 | 0.97 | 0.17 | 0.49 | 2.72 | 0.78 | 0.38 | 3.70 | 0.48 |
| 3.65 | 1.05 | 0.60 | 0.90 | 0.19 | 0.68 | 3.17 | 1.14 | 0.60 | 4.83 | 0.59 |
| 3.75 | 0.94 | 0.62 | 0.76 | 0.23 | 0.79 | 3.32 | 1.34 | 0.70 | 5.47 | 0.50 |
| 3.85 | 0.88 | 0.67 | 0.72 | 0.27 | 0.86 | 3.21 | 1.50 | 0.87 | 5.13 | 0.42 |
| 3.95 | 0.81 | 0.77 | 0.67 | 0.31 | 1.07 | 3.22 | 1.43 | 1.06 | 4.33 | 0.38 |
| 4.05 | 0.78 | 0.88 | 0.64 | 0.37 | 1.06 | 2.78 | 1.51 | 1.39 | 3.58 | 0.48 |
| 4.15 | 0.78 | 0.99 | 0.62 | 0.46 | 1.47 | 2.42 | 1.30 | 1.42 | 2.77 | 1.21 |
| 4.25 | 0.80 | 1.10 | 0.62 | 0.51 | 1.54 | 1.90 | 0.88 | 1.49 | 2.06 | 2.34 |
| 4.35 | 0.82 | 1.16 | 0.64 | 0.64 | 1.68 | 1.48 | 0.77 | 1.63 | 1.47 | 3.45 |
| 4.45 | 0.89 | 1.26 | 0.64 | 0.77 | 1.74 | 1.13 | 0.49 | 1.56 | 0.98 | 4.30 |
| 4.55 | 0.94 | 1.32 | 0.68 | 0.96 | 1.74 | 0.87 | 0.32 | 1.55 | 0.71 | 4.78 |
| 4.65 | 0.99 | 1.34 | 0.70 | 1.15 | 1.48 | 0.71 | 0.31 | 1.44 | 0.50 | 4.73 |
| 4.75 | 1.01 | 1.31 | 0.82 | 1.34 | 1.67 | 0.51 | 0.22 | 1.26 | 0.37 | 4.04 |
| 4.85 | 1.04 | 1.28 | 0.90 | 1.56 | 1.48 | 0.42 | 0.23 | 1.33 | 0.29 | 3.45 |
| 4.95 | 1.07 | 1.22 | 0.97 | 1.71 | 1.41 | 0.31 | 0.28 | 1.16 | 0.20 | 2.65 |
| 5.05 | 1.06 | 1.14 | 1.09 | 1.77 | 1.20 | 0.25 | 0.24 | 1.02 | 0.14 | 1.88 |
| 5.15 | 1.10 | 1.09 | 1.14 | 1.87 | 1.09 | 0.22 | 0.34 | 0.85 | 0.15 | 1.42 |
| 5.25 | 1.10 | 1.03 | 1.18 | 1.83 | 0.95 | 0.20 | 0.42 | 0.89 | 0.10 | 0.84 |
| 5.35 | 1.11 | 0.98 | 1.19 | 1.75 | 0.96 | 0.17 | 0.49 | 0.78 | 0.11 | 0.54 |
| 5.45 | 1.12 | 0.98 | 1.22 | 1.56 | 0.87 | 0.13 | 0.69 | 0.79 | 0.11 | 0.21 |
| 5.55 | 1.11 | 0.97 | 1.18 | 1.43 | 0.89 | 0.14 | 0.83 | 0.90 | 0.10 | 0.27 |
| 5.65 | 1.08 | 0.98 | 1.14 | 1.19 | 0.78 | 0.15 | 1.17 | 0.93 | 0.10 | 0.12 |
| 5.75 | 1.07 | 0.96 | 1.06 | 1.07 | 0.89 | 0.17 | 1.30 | 1.01 | 0.11 | 0.14 |
| 5.85 | 1.07 | 1.02 | 1.00 | 0.95 | 0.94 | 0.22 | 1.66 | 1.02 | 0.10 | 0.16 |
| 5.95 | 1.03 | 1.10 | 0.96 | 0.88 | 1.03 | 0.33 | 1.82 | 1.19 | 0.10 | 0.21 |

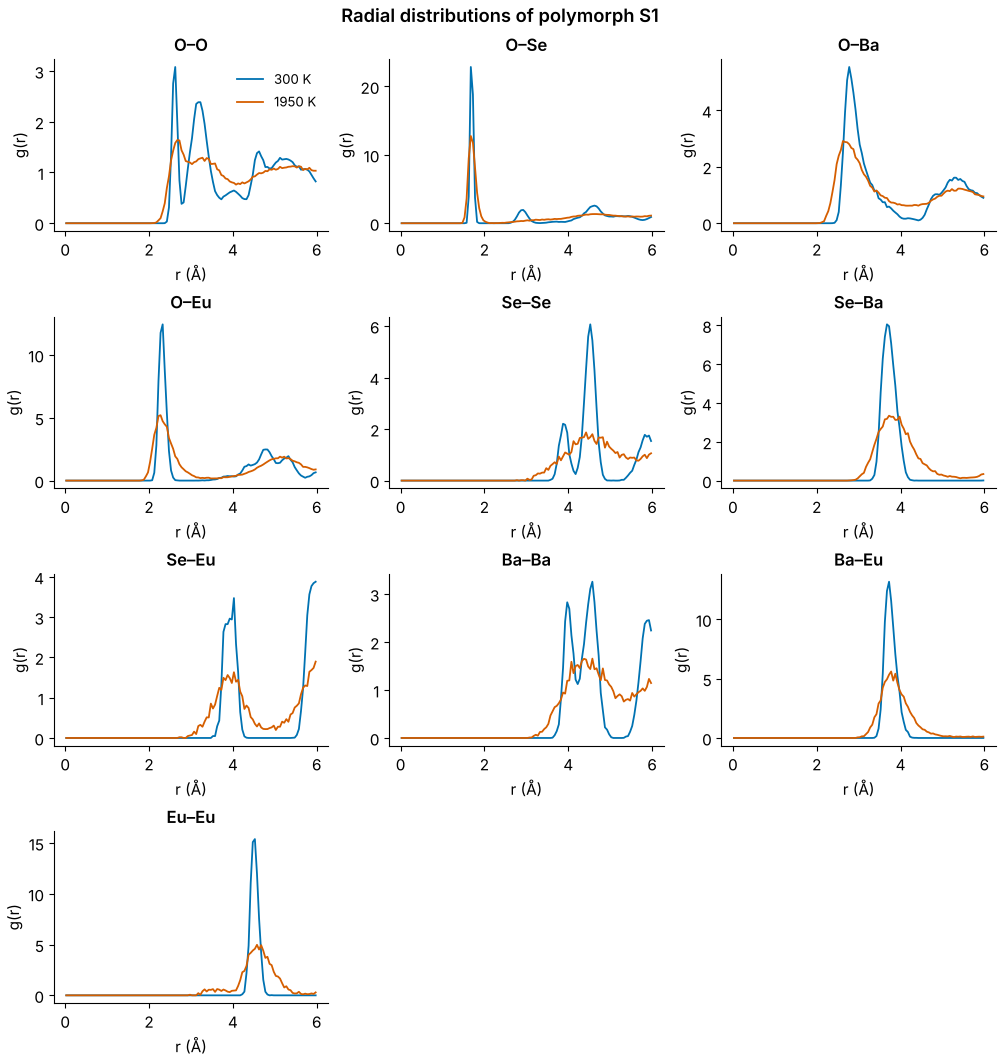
The radial distribution of each pair of elements in polymorph S1, at 300 and 1950 K.

The number of neighbours is the integral of 4πr²ρ g(r) out to the minimum after the first peak, on the finer steps. A peak under 0.8 doesn't count, and a pair is left out unless g(r), smoothed, then falls to under 1 and under 0.6 of the peak within the range gathered.

| T (K) | Pair | Peak (Å) | Height | Minimum (Å) | Of the second round the first | Of the first round the second |
| --- | --- | --- | --- | --- | --- | --- |
| 300 | O–O | 2.62 | 3.1 | 2.85 | 1.61 | 1.61 |
| 700 | O–O | 2.62 | 2.2 | 2.90 | 1.85 | 1.85 |
| 1950 | O–O | 2.68 | 1.6 | 4.15 | 7.83 | 7.83 |
| 300 | O–Se | 1.68 | 22.8 | 2.05 | 0.75 | 3.00 |
| 700 | O–Se | 1.68 | 17.5 | 2.10 | 0.75 | 3.00 |
| 1125 | O–Se | 1.68 | 14.4 | 2.20 | 0.75 | 3.00 |
| 1550 | O–Se | 1.68 | 13.2 | 2.25 | 0.75 | 3.00 |
| 1950 | O–Se | 1.68 | 12.8 | 2.25 | 0.75 | 2.99 |
| 300 | O–Ba | 2.78 | 5.5 | 4.45 | 3.62 | 11.59 |
| 700 | O–Ba | 2.83 | 4.3 | 4.30 | 3.55 | 11.35 |
| 1125 | O–Ba | 2.83 | 3.5 | 4.30 | 3.52 | 11.27 |
| 1550 | O–Ba | 2.78 | 3.2 | 4.25 | 3.41 | 10.92 |
| 1950 | O–Ba | 2.62 | 2.9 | 4.20 | 3.13 | 10.01 |
| 300 | O–Eu | 2.33 | 12.4 | 2.85 | 0.75 | 6.00 |
| 700 | O–Eu | 2.27 | 9.4 | 3.05 | 0.75 | 6.03 |
| 1125 | O–Eu | 2.27 | 7.7 | 3.20 | 0.76 | 6.07 |
| 1550 | O–Eu | 2.27 | 6.2 | 3.35 | 0.77 | 6.17 |
| 1950 | O–Eu | 2.27 | 5.2 | 3.60 | 0.78 | 6.27 |
| 300 | Se–Se | 3.88 | 2.2 | 4.20 | 1.01 | 1.01 |
| 700 | Se–Se | 4.48 | 4.3 | 5.25 | 5.00 | 5.00 |
| 1125 | Se–Se | 4.53 | 3.3 | 5.35 | 5.01 | 5.01 |
| 1550 | Se–Se | 4.62 | 2.6 | 5.50 | 5.09 | 5.09 |
| 1950 | Se–Se | 4.42 | 1.9 | 5.70 | 5.27 | 5.27 |
| 300 | Se–Ba | 3.68 | 8.1 | 4.55 | 6.00 | 4.80 |
| 700 | Se–Ba | 3.68 | 6.2 | 4.85 | 6.00 | 4.80 |
| 1125 | Se–Ba | 3.68 | 5.1 | 5.10 | 6.00 | 4.80 |
| 1550 | Se–Ba | 3.73 | 4.2 | 5.60 | 6.07 | 4.85 |
| 1950 | Se–Ba | 3.73 | 3.3 | 5.50 | 6.31 | 5.04 |
| 300 | Se–Eu | 4.03 | 3.5 | 4.50 | 1.00 | 2.00 |
| 700 | Se–Eu | 3.98 | 3.1 | 4.80 | 1.00 | 2.00 |
| 1125 | Se–Eu | 3.93 | 2.5 | 4.95 | 1.00 | 2.00 |
| 1550 | Se–Eu | 3.98 | 2.1 | 4.90 | 1.00 | 2.00 |
| 1950 | Se–Eu | 3.88 | 1.6 | 4.80 | 0.99 | 1.97 |
| 700 | Ba–Ba | 4.53 | 2.5 | 5.25 | 5.20 | 5.20 |
| 1125 | Ba–Ba | 4.42 | 2.3 | 5.30 | 5.20 | 5.20 |
| 1550 | Ba–Ba | 4.28 | 2.0 | 5.35 | 5.17 | 5.17 |
| 1950 | Ba–Ba | 4.38 | 1.7 | 5.40 | 5.07 | 5.07 |
| 300 | Ba–Eu | 3.73 | 13.2 | 4.55 | 3.20 | 8.00 |
| 700 | Ba–Eu | 3.78 | 10.5 | 4.80 | 3.20 | 8.00 |
| 1125 | Ba–Eu | 3.78 | 8.5 | 5.30 | 3.20 | 8.00 |
| 1550 | Ba–Eu | 3.78 | 7.2 | 5.40 | 3.15 | 7.88 |
| 1950 | Ba–Eu | 3.78 | 5.6 | 5.55 | 2.96 | 7.40 |
| 300 | Eu–Eu | 4.53 | 15.4 | 5.10 | 4.00 | 4.00 |
| 700 | Eu–Eu | 4.53 | 12.4 | 5.20 | 4.00 | 4.00 |
| 1125 | Eu–Eu | 4.53 | 8.9 | 5.40 | 4.00 | 4.00 |
| 1550 | Eu–Eu | 4.53 | 7.6 | 5.70 | 4.00 | 4.00 |
| 1950 | Eu–Eu | 4.58 | 5.0 | 5.75 | 3.94 | 3.94 |

### Vibrational spectra

Each element's spectrum is the power of the Fourier transform of its velocities, in overlapping windows of 4 ps, with the frequencies corrected for the time step. For comparison the 1296 harmonic modes of the same box were found at 0 K by finite displacements, up to 25.7 THz, and none is imaginary beyond 0.3i THz. The difference between the two is from expansion and anharmonic motion.

The spectrum of O in 1/THz, smoothed by a Gaussian of σ = 0.30 THz, up to 29.2 THz and without the empty rows:

| THz | Harmonic | 300 K | 700 K | 1125 K | 1550 K | 1950 K |
| --- | --- | --- | --- | --- | --- | --- |
| 0.25 | 0.001 | 0.001 | 0.002 | 0.002 | 0.007 | 0.015 |
| 0.75 | 0.004 | 0.004 | 0.008 | 0.010 | 0.019 | 0.032 |
| 1.25 | 0.015 | 0.014 | 0.021 | 0.025 | 0.035 | 0.048 |
| 1.75 | 0.025 | 0.027 | 0.033 | 0.038 | 0.047 | 0.059 |
| 2.25 | 0.031 | 0.037 | 0.042 | 0.049 | 0.057 | 0.065 |
| 2.75 | 0.038 | 0.045 | 0.052 | 0.060 | 0.065 | 0.068 |
| 3.25 | 0.045 | 0.052 | 0.065 | 0.074 | 0.072 | 0.070 |
| 3.75 | 0.053 | 0.067 | 0.079 | 0.086 | 0.075 | 0.069 |
| 4.25 | 0.073 | 0.087 | 0.088 | 0.084 | 0.072 | 0.064 |
| 4.75 | 0.102 | 0.097 | 0.080 | 0.075 | 0.066 | 0.059 |
| 5.25 | 0.100 | 0.084 | 0.070 | 0.071 | 0.060 | 0.057 |
| 5.75 | 0.077 | 0.079 | 0.074 | 0.070 | 0.058 | 0.055 |
| 6.25 | 0.089 | 0.086 | 0.076 | 0.068 | 0.058 | 0.054 |
| 6.75 | 0.093 | 0.084 | 0.069 | 0.063 | 0.056 | 0.052 |
| 7.25 | 0.077 | 0.063 | 0.051 | 0.051 | 0.050 | 0.048 |
| 7.75 | 0.044 | 0.040 | 0.037 | 0.040 | 0.044 | 0.046 |
| 8.25 | 0.031 | 0.031 | 0.030 | 0.035 | 0.041 | 0.045 |
| 8.75 | 0.024 | 0.026 | 0.027 | 0.034 | 0.040 | 0.045 |
| 9.25 | 0.020 | 0.023 | 0.027 | 0.035 | 0.041 | 0.048 |
| 9.75 | 0.020 | 0.022 | 0.027 | 0.038 | 0.047 | 0.053 |
| 10.25 | 0.017 | 0.022 | 0.032 | 0.046 | 0.057 | 0.061 |
| 10.75 | 0.038 | 0.045 | 0.056 | 0.066 | 0.070 | 0.068 |
| 11.25 | 0.083 | 0.085 | 0.089 | 0.087 | 0.076 | 0.067 |
| 11.75 | 0.150 | 0.127 | 0.110 | 0.083 | 0.068 | 0.060 |
| 12.25 | 0.104 | 0.085 | 0.069 | 0.056 | 0.056 | 0.054 |
| 12.75 | 0.017 | 0.032 | 0.044 | 0.050 | 0.054 | 0.049 |
| 13.25 | 0.047 | 0.058 | 0.063 | 0.055 | 0.046 | 0.038 |
| 13.75 | 0.068 | 0.055 | 0.046 | 0.033 | 0.030 | 0.027 |
| 14.25 | 0.016 | 0.016 | 0.017 | 0.018 | 0.020 | 0.021 |
| 14.75 | 0.007 | 0.009 | 0.011 | 0.014 | 0.016 | 0.017 |
| 15.25 | 0.006 | 0.010 | 0.011 | 0.013 | 0.014 | 0.015 |
| 15.75 | 0.011 | 0.012 | 0.013 | 0.012 | 0.014 | 0.014 |
| 16.25 | 0.016 | 0.014 | 0.013 | 0.012 | 0.012 | 0.013 |
| 16.75 | 0.015 | 0.013 | 0.013 | 0.012 | 0.011 | 0.012 |
| 17.25 | 0.012 | 0.011 | 0.012 | 0.011 | 0.011 | 0.012 |
| 17.75 | 0.007 | 0.008 | 0.010 | 0.010 | 0.010 | 0.012 |
| 18.25 | 0.001 | 0.005 | 0.007 | 0.008 | 0.011 | 0.013 |
| 18.75 | 0.000 | 0.002 | 0.005 | 0.008 | 0.012 | 0.014 |
| 19.25 | 0.000 | 0.002 | 0.005 | 0.009 | 0.014 | 0.017 |
| 19.75 | 0.000 | 0.002 | 0.006 | 0.012 | 0.018 | 0.020 |
| 20.25 | 0.000 | 0.003 | 0.011 | 0.018 | 0.022 | 0.023 |
| 20.75 | 0.001 | 0.010 | 0.021 | 0.025 | 0.026 | 0.026 |
| 21.25 | 0.019 | 0.030 | 0.031 | 0.032 | 0.030 | 0.028 |
| 21.75 | 0.043 | 0.043 | 0.044 | 0.038 | 0.034 | 0.030 |
| 22.25 | 0.051 | 0.055 | 0.051 | 0.043 | 0.035 | 0.030 |
| 22.75 | 0.063 | 0.060 | 0.049 | 0.039 | 0.033 | 0.031 |
| 23.25 | 0.063 | 0.049 | 0.035 | 0.031 | 0.032 | 0.032 |
| 23.75 | 0.033 | 0.023 | 0.026 | 0.032 | 0.034 | 0.032 |
| 24.25 | 0.011 | 0.024 | 0.042 | 0.039 | 0.034 | 0.028 |
| 24.75 | 0.044 | 0.054 | 0.052 | 0.033 | 0.028 | 0.022 |
| 25.25 | 0.071 | 0.045 | 0.026 | 0.017 | 0.018 | 0.015 |
| 25.75 | 0.024 | 0.011 | 0.008 | 0.007 | 0.010 | 0.010 |
| 26.25 | 0.001 | 0.002 | 0.003 | 0.004 | 0.006 | 0.006 |
| 26.75 | 0.000 | 0.001 | 0.002 | 0.003 | 0.004 | 0.004 |
| 27.25 | 0.000 | 0.001 | 0.001 | 0.002 | 0.003 | 0.003 |
| 27.75 | 0.000 | 0.001 | 0.001 | 0.001 | 0.002 | 0.002 |
| 28.25 | 0.000 | 0.000 | 0.001 | 0.001 | 0.002 | 0.002 |
| 28.75 | 0.000 | 0.000 | 0.001 | 0.001 | 0.001 | 0.001 |
| 29.25 | 0.000 | 0.000 | 0.000 | 0.001 | 0.001 | 0.001 |

The spectrum of Se in 1/THz, smoothed by a Gaussian of σ = 0.30 THz, up to 29.2 THz and without the empty rows:

| THz | Harmonic | 300 K | 700 K | 1125 K | 1550 K | 1950 K |
| --- | --- | --- | --- | --- | --- | --- |
| 0.25 | 0.004 | 0.002 | 0.003 | 0.005 | 0.012 | 0.029 |
| 0.75 | 0.014 | 0.013 | 0.022 | 0.029 | 0.046 | 0.082 |
| 1.25 | 0.052 | 0.047 | 0.063 | 0.074 | 0.098 | 0.132 |
| 1.75 | 0.076 | 0.081 | 0.097 | 0.111 | 0.138 | 0.167 |
| 2.25 | 0.096 | 0.116 | 0.127 | 0.142 | 0.162 | 0.182 |
| 2.75 | 0.144 | 0.157 | 0.154 | 0.168 | 0.175 | 0.176 |
| 3.25 | 0.173 | 0.177 | 0.181 | 0.191 | 0.173 | 0.155 |
| 3.75 | 0.203 | 0.207 | 0.200 | 0.195 | 0.158 | 0.129 |
| 4.25 | 0.208 | 0.193 | 0.175 | 0.160 | 0.127 | 0.099 |
| 4.75 | 0.149 | 0.133 | 0.118 | 0.110 | 0.091 | 0.070 |
| 5.25 | 0.084 | 0.091 | 0.076 | 0.073 | 0.063 | 0.050 |
| 5.75 | 0.069 | 0.064 | 0.054 | 0.050 | 0.044 | 0.036 |
| 6.25 | 0.045 | 0.039 | 0.045 | 0.037 | 0.032 | 0.027 |
| 6.75 | 0.030 | 0.037 | 0.036 | 0.027 | 0.024 | 0.021 |
| 7.25 | 0.039 | 0.032 | 0.023 | 0.020 | 0.019 | 0.017 |
| 7.75 | 0.025 | 0.018 | 0.015 | 0.016 | 0.015 | 0.015 |
| 8.25 | 0.011 | 0.010 | 0.011 | 0.013 | 0.014 | 0.014 |
| 8.75 | 0.006 | 0.007 | 0.009 | 0.011 | 0.013 | 0.014 |
| 9.25 | 0.003 | 0.005 | 0.007 | 0.010 | 0.013 | 0.015 |
| 9.75 | 0.002 | 0.004 | 0.007 | 0.011 | 0.014 | 0.017 |
| 10.25 | 0.002 | 0.006 | 0.010 | 0.014 | 0.019 | 0.022 |
| 10.75 | 0.014 | 0.016 | 0.020 | 0.023 | 0.026 | 0.027 |
| 11.25 | 0.030 | 0.029 | 0.031 | 0.030 | 0.030 | 0.030 |
| 11.75 | 0.047 | 0.042 | 0.037 | 0.031 | 0.030 | 0.032 |
| 12.25 | 0.030 | 0.027 | 0.025 | 0.026 | 0.033 | 0.035 |
| 12.75 | 0.008 | 0.019 | 0.030 | 0.037 | 0.040 | 0.034 |
| 13.25 | 0.047 | 0.055 | 0.056 | 0.045 | 0.034 | 0.025 |
| 13.75 | 0.064 | 0.049 | 0.038 | 0.024 | 0.019 | 0.015 |
| 14.25 | 0.013 | 0.011 | 0.010 | 0.008 | 0.010 | 0.010 |
| 14.75 | 0.001 | 0.002 | 0.003 | 0.005 | 0.007 | 0.007 |
| 15.25 | 0.000 | 0.001 | 0.003 | 0.004 | 0.005 | 0.006 |
| 15.75 | 0.001 | 0.001 | 0.002 | 0.004 | 0.005 | 0.006 |
| 16.25 | 0.001 | 0.001 | 0.002 | 0.003 | 0.005 | 0.006 |
| 16.75 | 0.001 | 0.002 | 0.003 | 0.004 | 0.005 | 0.006 |
| 17.25 | 0.001 | 0.002 | 0.003 | 0.004 | 0.005 | 0.006 |
| 17.75 | 0.000 | 0.001 | 0.003 | 0.004 | 0.006 | 0.007 |
| 18.25 | 0.000 | 0.001 | 0.003 | 0.004 | 0.006 | 0.008 |
| 18.75 | 0.000 | 0.001 | 0.003 | 0.005 | 0.008 | 0.010 |
| 19.25 | 0.000 | 0.001 | 0.003 | 0.006 | 0.010 | 0.012 |
| 19.75 | 0.000 | 0.001 | 0.004 | 0.009 | 0.013 | 0.014 |
| 20.25 | 0.000 | 0.002 | 0.008 | 0.013 | 0.016 | 0.017 |
| 20.75 | 0.001 | 0.008 | 0.017 | 0.018 | 0.020 | 0.020 |
| 21.25 | 0.016 | 0.024 | 0.025 | 0.024 | 0.023 | 0.022 |
| 21.75 | 0.035 | 0.034 | 0.034 | 0.030 | 0.026 | 0.023 |
| 22.25 | 0.040 | 0.043 | 0.041 | 0.034 | 0.028 | 0.023 |
| 22.75 | 0.050 | 0.049 | 0.040 | 0.031 | 0.025 | 0.022 |
| 23.25 | 0.052 | 0.041 | 0.028 | 0.023 | 0.022 | 0.021 |
| 23.75 | 0.028 | 0.019 | 0.018 | 0.020 | 0.022 | 0.019 |
| 24.25 | 0.007 | 0.014 | 0.023 | 0.021 | 0.020 | 0.017 |
| 24.75 | 0.022 | 0.028 | 0.028 | 0.018 | 0.016 | 0.012 |
| 25.25 | 0.038 | 0.025 | 0.014 | 0.009 | 0.010 | 0.008 |
| 25.75 | 0.013 | 0.006 | 0.004 | 0.004 | 0.006 | 0.005 |
| 26.25 | 0.001 | 0.001 | 0.002 | 0.002 | 0.003 | 0.003 |
| 26.75 | 0.000 | 0.001 | 0.001 | 0.001 | 0.002 | 0.002 |
| 27.25 | 0.000 | 0.000 | 0.001 | 0.001 | 0.002 | 0.002 |
| 27.75 | 0.000 | 0.000 | 0.001 | 0.001 | 0.001 | 0.001 |
| 28.25 | 0.000 | 0.000 | 0.000 | 0.001 | 0.001 | 0.001 |
| 28.75 | 0.000 | 0.000 | 0.000 | 0.000 | 0.001 | 0.001 |
| 29.25 | 0.000 | 0.000 | 0.000 | 0.000 | 0.000 | 0.001 |

The spectrum of Ba in 1/THz, smoothed by a Gaussian of σ = 0.30 THz, up to 29.2 THz and without the empty rows:

| THz | Harmonic | 300 K | 700 K | 1125 K | 1550 K | 1950 K |
| --- | --- | --- | --- | --- | --- | --- |
| 0.25 | 0.008 | 0.005 | 0.009 | 0.012 | 0.024 | 0.057 |
| 0.75 | 0.033 | 0.036 | 0.056 | 0.073 | 0.104 | 0.164 |
| 1.25 | 0.153 | 0.158 | 0.199 | 0.231 | 0.255 | 0.278 |
| 1.75 | 0.330 | 0.348 | 0.384 | 0.393 | 0.376 | 0.333 |
| 2.25 | 0.408 | 0.416 | 0.418 | 0.392 | 0.349 | 0.303 |
| 2.75 | 0.331 | 0.319 | 0.292 | 0.271 | 0.255 | 0.234 |
| 3.25 | 0.214 | 0.206 | 0.188 | 0.178 | 0.180 | 0.175 |
| 3.75 | 0.145 | 0.150 | 0.138 | 0.133 | 0.136 | 0.131 |
| 4.25 | 0.119 | 0.122 | 0.106 | 0.102 | 0.099 | 0.096 |
| 4.75 | 0.112 | 0.096 | 0.072 | 0.071 | 0.068 | 0.064 |
| 5.25 | 0.061 | 0.052 | 0.042 | 0.044 | 0.045 | 0.042 |
| 5.75 | 0.024 | 0.028 | 0.029 | 0.029 | 0.029 | 0.028 |
| 6.25 | 0.019 | 0.021 | 0.019 | 0.019 | 0.019 | 0.019 |
| 6.75 | 0.013 | 0.013 | 0.012 | 0.012 | 0.013 | 0.014 |
| 7.25 | 0.007 | 0.007 | 0.008 | 0.008 | 0.009 | 0.010 |
| 7.75 | 0.003 | 0.004 | 0.005 | 0.006 | 0.007 | 0.007 |
| 8.25 | 0.002 | 0.004 | 0.004 | 0.005 | 0.005 | 0.006 |
| 8.75 | 0.002 | 0.003 | 0.003 | 0.004 | 0.004 | 0.005 |
| 9.25 | 0.001 | 0.002 | 0.002 | 0.003 | 0.003 | 0.004 |
| 9.75 | 0.001 | 0.001 | 0.002 | 0.002 | 0.003 | 0.003 |
| 10.25 | 0.000 | 0.001 | 0.001 | 0.002 | 0.002 | 0.002 |
| 10.75 | 0.000 | 0.001 | 0.001 | 0.001 | 0.002 | 0.002 |
| 11.25 | 0.001 | 0.001 | 0.001 | 0.001 | 0.002 | 0.002 |
| 11.75 | 0.001 | 0.001 | 0.001 | 0.001 | 0.001 | 0.002 |
| 12.25 | 0.001 | 0.001 | 0.001 | 0.001 | 0.001 | 0.001 |
| 12.75 | 0.000 | 0.000 | 0.001 | 0.001 | 0.001 | 0.001 |
| 13.25 | 0.000 | 0.001 | 0.001 | 0.001 | 0.001 | 0.001 |
| 13.75 | 0.001 | 0.001 | 0.001 | 0.001 | 0.001 | 0.001 |
| 14.25 | 0.000 | 0.000 | 0.000 | 0.001 | 0.001 | 0.001 |
| 14.75 | 0.000 | 0.000 | 0.000 | 0.000 | 0.001 | 0.001 |
| 15.25 | 0.000 | 0.000 | 0.000 | 0.000 | 0.000 | 0.001 |

The spectrum of Eu in 1/THz, smoothed by a Gaussian of σ = 0.30 THz, up to 29.2 THz and without the empty rows:

| THz | Harmonic | 300 K | 700 K | 1125 K | 1550 K | 1950 K |
| --- | --- | --- | --- | --- | --- | --- |
| 0.25 | 0.009 | 0.005 | 0.007 | 0.007 | 0.013 | 0.029 |
| 0.75 | 0.022 | 0.018 | 0.026 | 0.031 | 0.044 | 0.084 |
| 1.25 | 0.056 | 0.050 | 0.059 | 0.074 | 0.095 | 0.147 |
| 1.75 | 0.101 | 0.096 | 0.104 | 0.119 | 0.150 | 0.191 |
| 2.25 | 0.128 | 0.142 | 0.158 | 0.172 | 0.200 | 0.211 |
| 2.75 | 0.188 | 0.215 | 0.219 | 0.226 | 0.242 | 0.224 |
| 3.25 | 0.257 | 0.247 | 0.233 | 0.234 | 0.235 | 0.216 |
| 3.75 | 0.172 | 0.181 | 0.192 | 0.197 | 0.200 | 0.195 |
| 4.25 | 0.181 | 0.178 | 0.192 | 0.201 | 0.189 | 0.170 |
| 4.75 | 0.230 | 0.215 | 0.197 | 0.187 | 0.165 | 0.132 |
| 5.25 | 0.182 | 0.186 | 0.167 | 0.155 | 0.129 | 0.099 |
| 5.75 | 0.131 | 0.150 | 0.147 | 0.132 | 0.096 | 0.071 |
| 6.25 | 0.127 | 0.112 | 0.099 | 0.083 | 0.062 | 0.050 |
| 6.75 | 0.058 | 0.057 | 0.053 | 0.041 | 0.038 | 0.033 |
| 7.25 | 0.038 | 0.035 | 0.029 | 0.025 | 0.025 | 0.024 |
| 7.75 | 0.020 | 0.020 | 0.021 | 0.020 | 0.019 | 0.018 |
| 8.25 | 0.018 | 0.019 | 0.019 | 0.018 | 0.017 | 0.015 |
| 8.75 | 0.020 | 0.018 | 0.016 | 0.016 | 0.015 | 0.013 |
| 9.25 | 0.014 | 0.012 | 0.011 | 0.012 | 0.011 | 0.010 |
| 9.75 | 0.008 | 0.007 | 0.007 | 0.008 | 0.008 | 0.008 |
| 10.25 | 0.004 | 0.004 | 0.005 | 0.005 | 0.006 | 0.007 |
| 10.75 | 0.002 | 0.004 | 0.004 | 0.005 | 0.005 | 0.006 |
| 11.25 | 0.005 | 0.005 | 0.005 | 0.004 | 0.004 | 0.005 |
| 11.75 | 0.007 | 0.006 | 0.005 | 0.004 | 0.004 | 0.004 |
| 12.25 | 0.006 | 0.004 | 0.004 | 0.003 | 0.003 | 0.004 |
| 12.75 | 0.001 | 0.002 | 0.002 | 0.002 | 0.003 | 0.003 |
| 13.25 | 0.001 | 0.001 | 0.002 | 0.002 | 0.002 | 0.003 |
| 13.75 | 0.001 | 0.001 | 0.002 | 0.002 | 0.002 | 0.003 |
| 14.25 | 0.000 | 0.001 | 0.001 | 0.002 | 0.002 | 0.002 |
| 14.75 | 0.001 | 0.001 | 0.001 | 0.002 | 0.002 | 0.002 |
| 15.25 | 0.001 | 0.001 | 0.001 | 0.001 | 0.001 | 0.002 |
| 15.75 | 0.002 | 0.002 | 0.002 | 0.001 | 0.001 | 0.002 |
| 16.25 | 0.003 | 0.002 | 0.001 | 0.001 | 0.001 | 0.001 |
| 16.75 | 0.001 | 0.001 | 0.001 | 0.001 | 0.001 | 0.001 |
| 17.25 | 0.000 | 0.001 | 0.001 | 0.001 | 0.001 | 0.001 |
| 17.75 | 0.000 | 0.000 | 0.001 | 0.001 | 0.001 | 0.001 |
| 18.25 | 0.000 | 0.000 | 0.000 | 0.001 | 0.001 | 0.001 |
| 18.75 | 0.000 | 0.000 | 0.000 | 0.000 | 0.000 | 0.001 |
| 19.25 | 0.000 | 0.000 | 0.000 | 0.000 | 0.000 | 0.001 |
| 19.75 | 0.000 | 0.000 | 0.000 | 0.000 | 0.000 | 0.001 |

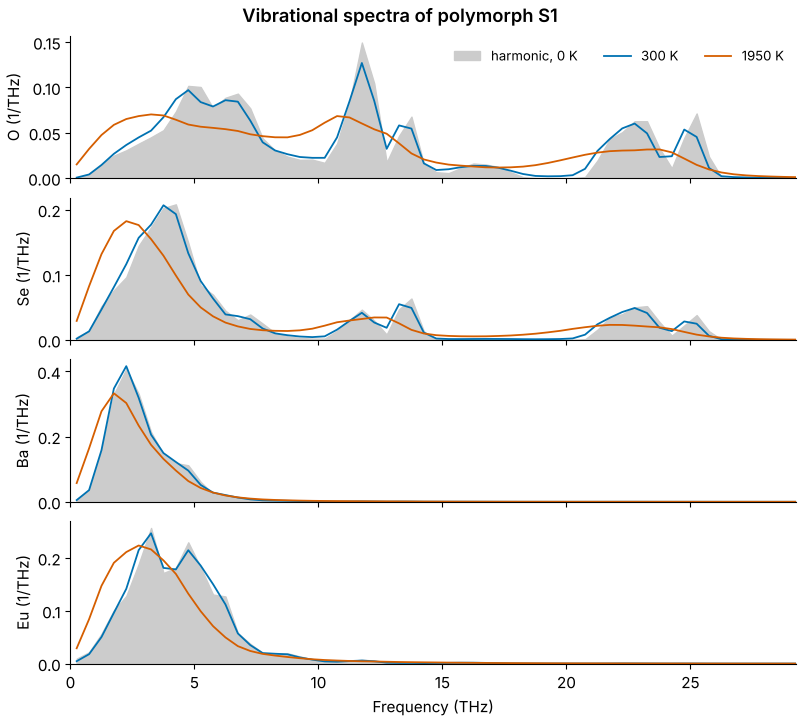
Each element's vibrational spectrum in polymorph S1, from its velocities at 300 and 1950 K, over the harmonic spectrum of the same box at 0 K (grey). Each curve has an area of 1.

Each element's mean frequency is the first moment of its spectrum before smoothing, from 0.2 THz to a quarter above the highest harmonic mode. Broad tails count in it, so it can rise while the peaks fall. The table has it in THz, with the error from the scatter between parts of the run, and its change from the harmonic one.

| Element | Harmonic | 300 K | 700 K | 1125 K | 1550 K | 1950 K |
| --- | --- | --- | --- | --- | --- | --- |
| O | 11.51 | 11.36 ± 0.09 (−1.3%) | 11.28 ± 0.10 (−2.0%) | 10.90 ± 0.06 (−5.3%) | 10.88 ± 0.06 (−5.5%) | 10.53 ± 0.05 (−8.5%) |
| Se | 8.04 | 7.98 ± 0.13 (−0.7%) | 7.87 ± 0.09 (−2.0%) | 7.51 ± 0.09 (−6.5%) | 7.49 ± 0.07 (−6.8%) | 7.10 ± 0.08 (−11.7%) |
| Ba | 2.90 | 2.90 ± 0.01 (+0.1%) | 2.78 ± 0.01 (−4.0%) | 2.75 ± 0.03 (−4.9%) | 2.73 ± 0.02 (−5.8%) | 2.65 ± 0.02 (−8.5%) |
| Eu | 4.36 | 4.37 ± 0.04 (+0.3%) | 4.29 ± 0.01 (−1.5%) | 4.17 ± 0.04 (−4.4%) | 3.95 ± 0.02 (−9.3%) | 3.71 ± 0.05 (−14.9%) |

The potential refused 7 configurations in the runs beside the melt, and what depended on them is left out.

## Band edges against the vacuum of Ba₅Eu₂Se₄O₁₆, polymorph S1

### Set-up

The slabs are cut from polymorph S1, as DFT relaxed it. Some spins start up and the others down, as in the lowest order that fits the crystal's cell. No other order or filling of the orbitals was tried in the slabs. U is 6.7 eV on Eu, as calculated for this crystal. The crystal's cell and atoms were relaxed without U, and are kept. The slabs are those of the surface energies, with the same indices.

A crystal's levels have no zero of their own, so a slab ties them to the vacuum. A thin slab's own levels are moved by its faces and by confinement, so the crystal's edges are carried into it instead, by the potential at the cores of the atoms in its middle. The ionisation energy runs from the valence top to the vacuum, and the electron affinity from the conduction bottom. Both depend on the face, through its dipole.

### The crystal

In r²SCAN+rVV10+U on a 2×2×2 mesh, VASP printed the potential at each atom's core, and the levels at the k-points of the two edges:

```
 average (electrostatic) potential at core
       1-117.9334       2-117.7083       3-117.7083       4-117.9334       5-120.1078
       6-119.9985       7-119.9735       8-120.1219       9-119.9985      10-120.1078
      11-120.1219      12-119.9735      13-119.7559      14-119.7559      15-119.7746
      16-119.7746      17-119.8810      18-119.8810      19-119.8527      20-119.8527
      21-119.7838      22-119.8266      23-119.8266      24-119.7838      25-119.8061
      26-119.8050      27-119.8050      28-119.8061      29-117.8117      30-117.8207
      31-117.8117      32-117.8207      33 -61.0103      34 -61.0338      35 -61.0032
      36 -61.0156      37 -61.0338      38 -61.0103      39 -61.0156      40 -61.0032
      41 -87.2662      42 -87.2662      43 -87.1753      44 -87.1753      45 -87.4945
      46 -87.4945      47 -87.1821      48 -87.1821      49 -87.2470      50 -87.2470
      51 -94.7928      52 -94.7928      53 -94.8202      54 -94.8202

 spin component 1
 k-point     1 :       0.0000    0.0000    0.0000
  band No.  band energies     occupation 
    202       3.4475      1.00000
    203       3.5061      1.00000
    204       3.6769      1.00000
    205       6.6427      0.00000
    206       6.7685      0.00000
    207       7.2578      0.00000

 spin component 2
 k-point     2 :       0.5000    0.0000    0.0000
  band No.  band energies     occupation 
    202       3.2395      1.00000
    203       3.3638      1.00000
    204       3.5317      1.00000
    205       6.5852      0.00000
    206       6.6300      0.00000
    207       7.3032      0.00000
```

The highest filled level is 3.677 eV and the lowest empty one 6.585, on the crystal's own zero. The gap on this mesh is 2.908 eV.

### The (001) face

The slab has 54 atoms in 1 repeat of the crystal, and as cut is 11.7 Å thick. No thicker one was run in DFT.

This is VASP's electrostatic energy of an electron, averaged over planes, on the slab's own zero. Each pair is a height above the slab's middle in Å and the energy in eV.

```
−13.24 2.909; −12.74 2.909; −12.24 2.910; −11.74 2.910; −11.24 2.911; −10.74 2.911; −10.24 2.912; −9.74 2.913; −9.24 2.913; −8.74 2.913; −8.24 2.912; −7.74 2.909; −7.24 2.891; −6.74 2.769; −6.24 2.132; −5.74 1.454; −5.24 1.598; −4.74 −0.532; −4.24 −5.951; −3.74 −7.204; −3.24 −3.150; −2.74 −3.303; −2.24 −9.201; −1.74 −5.656; −1.24 −1.548; −0.74 −1.307; −0.24 −9.583; 0.26 −9.235; 0.76 −1.143; 1.26 −1.693; 1.76 −5.810; 2.26 −9.199; 2.76 −3.023; 3.26 −3.404; 3.76 −7.185; 4.26 −5.878; 4.76 −0.323; 5.26 1.590; 5.76 1.463; 6.26 2.167; 6.76 2.779; 7.26 2.892; 7.76 2.910; 8.26 2.913; 8.76 2.913; 9.26 2.913; 9.76 2.913; 10.26 2.912; 10.76 2.911; 11.26 2.911; 11.76 2.910; 12.26 2.910; 12.76 2.909; 13.26 2.909
```

The vacuum level, read 1.5 Å from the cell's edge, is 2.910 eV. It changes by 0.000 eV over the next 0.7 Å inward.

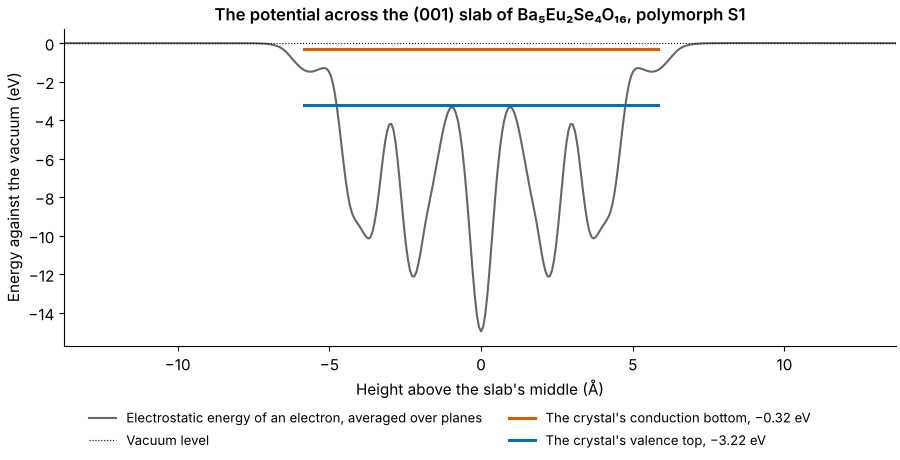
The potential across the (001) slab in r²SCAN+rVV10+U, with the crystal's band edges placed on it.

VASP printed the potential at each atom's core, and the levels at the k-points of the slab's highest filled one and its lowest empty one:

```
 average (electrostatic) potential at core
       1-123.9501       2-123.9864       3-123.9729       4-123.7887       5-123.6650
       6-123.9588       7-123.6698       8-123.7996       9-124.2639      10-124.0805
      11-123.9215      12-124.0320      13-121.8454      14-121.6655      15-121.8432
      16-121.9216      17-121.9215      18-121.8432      19-121.6655      20-121.8454
      21-124.0320      22-123.9215      23-124.0805      24-124.2639      25-123.7996
      26-123.6698      27-123.9588      28-123.6650      29-123.7887      30-123.9729
      31-123.9864      32-123.9501      33 -65.1720      34 -65.0365      35 -64.9782
      36 -65.0513      37 -65.0513      38 -64.9782      39 -65.0365      40 -65.1720
      41 -92.8146      42 -91.0136      43 -91.2055      44 -91.1915      45 -91.2837
      46 -91.2837      47 -91.1915      48 -91.2055      49 -91.0136      50 -92.8146
      51 -98.8193      52 -98.8718      53 -98.8718      54 -98.8193

 spin component 1
 k-point     1 :       0.0000    0.0000    0.0000
  band No.  band energies     occupation 
    202      -0.5789      1.00000
    203      -0.5177      1.00000
    204      -0.2909      1.00000
    205       2.5044      0.00000
    206       2.5394      0.00000
    207       2.6176      0.00000

 spin component 2
 k-point     1 :       0.0000    0.0000    0.0000
  band No.  band energies     occupation 
    202      -0.5439      1.00000
    203      -0.4815      1.00000
    204      -0.4103      1.00000
    205       2.5041      0.00000
    206       2.5415      0.00000
    207       2.5791      0.00000
```

The potential at each atom's core, in eV, is compared with that at the same site of the crystal. The atoms marked as inner give the shift between the two zeros, and the others show how far the face's influence reaches.

| Atom | Height (Å) | In the slab | In the crystal | Shift | Inner |
| --- | --- | --- | --- | --- | --- |
| Ba 41 | −5.56 | −92.815 | −87.495 | −5.320 |  |
| O 1 | −4.53 | −123.950 | −119.853 | −4.097 |  |
| O 2 | −4.35 | −123.986 | −119.881 | −4.105 |  |
| O 3 | −4.31 | −123.973 | −119.784 | −4.189 |  |
| Se 33 | −4.10 | −65.172 | −61.016 | −4.156 |  |
| Se 34 | −4.02 | −65.037 | −61.010 | −4.026 |  |
| O 6 | −4.01 | −123.959 | −119.827 | −4.132 |  |
| Se 36 | −3.83 | −65.051 | −61.034 | −4.017 |  |
| Se 35 | −3.83 | −64.978 | −61.003 | −3.975 |  |
| O 4 | −3.71 | −123.789 | −119.806 | −3.983 |  |
| O 7 | −3.60 | −123.670 | −119.756 | −3.914 |  |
| O 5 | −3.57 | −123.665 | −119.805 | −3.860 |  |
| O 8 | −3.34 | −123.800 | −119.775 | −4.025 |  |
| O 9 | −2.38 | −124.264 | −120.122 | −4.142 |  |
| O 10 | −2.37 | −124.081 | −120.108 | −3.973 |  |
| O 12 | −2.32 | −124.032 | −119.999 | −4.033 |  |
| O 11 | −2.32 | −123.921 | −119.974 | −3.948 |  |
| Ba 42 | −2.14 | −91.014 | −87.175 | −3.838 | yes |
| Ba 43 | −2.08 | −91.206 | −87.266 | −3.939 | yes |
| Ba 44 | −1.95 | −91.192 | −87.247 | −3.945 | yes |
| Ba 45 | −1.87 | −91.284 | −87.182 | −4.102 | yes |
| O 13 | −0.20 | −121.845 | −117.821 | −4.025 | yes |
| O 14 | −0.14 | −121.665 | −117.708 | −3.957 | yes |
| O 15 | −0.11 | −121.843 | −117.812 | −4.031 | yes |
| O 16 | −0.03 | −121.922 | −117.933 | −3.988 | yes |
| Eu 51 | −0.01 | −98.819 | −94.793 | −4.026 | yes |
| Eu 52 | −0.01 | −98.872 | −94.820 | −4.052 | yes |
| Eu 53 | 0.01 | −98.872 | −94.820 | −4.052 | yes |
| Eu 54 | 0.01 | −98.819 | −94.793 | −4.026 | yes |
| O 17 | 0.03 | −121.921 | −117.933 | −3.988 | yes |
| O 18 | 0.11 | −121.843 | −117.812 | −4.031 | yes |
| O 19 | 0.14 | −121.665 | −117.708 | −3.957 | yes |
| O 20 | 0.20 | −121.845 | −117.821 | −4.025 | yes |
| Ba 46 | 1.87 | −91.284 | −87.182 | −4.102 | yes |
| Ba 47 | 1.95 | −91.192 | −87.247 | −3.945 | yes |
| Ba 48 | 2.08 | −91.206 | −87.266 | −3.939 | yes |
| Ba 49 | 2.14 | −91.014 | −87.175 | −3.838 | yes |
| O 22 | 2.32 | −123.921 | −119.974 | −3.948 |  |
| O 21 | 2.32 | −124.032 | −119.999 | −4.033 |  |
| O 23 | 2.37 | −124.081 | −120.108 | −3.973 |  |
| O 24 | 2.38 | −124.264 | −120.122 | −4.142 |  |
| O 25 | 3.34 | −123.800 | −119.775 | −4.025 |  |
| O 28 | 3.57 | −123.665 | −119.805 | −3.860 |  |
| O 26 | 3.60 | −123.670 | −119.756 | −3.914 |  |
| O 29 | 3.71 | −123.789 | −119.806 | −3.983 |  |
| Se 38 | 3.83 | −64.978 | −61.003 | −3.975 |  |
| Se 37 | 3.83 | −65.051 | −61.034 | −4.017 |  |
| O 27 | 4.01 | −123.959 | −119.827 | −4.132 |  |
| Se 39 | 4.02 | −65.037 | −61.010 | −4.026 |  |
| Se 40 | 4.10 | −65.172 | −61.016 | −4.156 |  |
| O 30 | 4.31 | −123.973 | −119.784 | −4.189 |  |
| O 31 | 4.35 | −123.986 | −119.881 | −4.105 |  |
| O 32 | 4.53 | −123.950 | −119.853 | −4.097 |  |
| Ba 50 | 5.56 | −92.815 | −87.495 | −5.320 |  |

The 20 inner atoms' mean shift is −3.990 eV, with a scatter of 0.070.

So the crystal's valence top lies at 3.677 + (−3.990) = −0.313 eV on the slab's zero. The ionisation energy is 2.910 − (−0.313) = 3.223 eV. The electron affinity is that less the gap, 3.223 − 2.908 = 0.315 eV.

To test the mesh, the slab's starting geometry is run on 2×2×1 and on 3×3×1. The cores' potentials and the planar averages, on each in turn:

```
 average (electrostatic) potential at core
       1-123.9812       2-123.9179       3-123.8340       4-123.8304       5-123.5392
       6-123.8055       7-123.4936       8-123.6751       9-124.1220      10-123.9866
      11-123.7105      12-123.8670      13-121.7202      14-121.5144      15-121.7030
      16-121.8209      17-121.8209      18-121.7030      19-121.5144      20-121.7202
      21-123.8670      22-123.7105      23-123.9866      24-124.1220      25-123.6750
      26-123.4936      27-123.8055      28-123.5392      29-123.8303      30-123.8340
      31-123.9179      32-123.9812      33 -65.0495      34 -65.0433      35 -64.8060
      36 -64.9075      37 -64.9075      38 -64.8059      39 -65.0433      40 -65.0495
      41 -92.9822      42 -90.9098      43 -91.0394      44 -91.0604      45 -90.9931
      46 -90.9931      47 -91.0604      48 -91.0394      49 -90.9098      50 -92.9822
      51 -98.6875      52 -98.8104      53 -98.8104      54 -98.6875

−12.24 2.798; −10.74 2.797; −9.24 2.797; −7.74 2.789; −6.24 1.693; −4.74 −0.964; −3.24 −3.478; −1.74 −5.477; −0.24 −9.459; 1.26 −1.555; 2.76 −3.116; 4.26 −4.958; 5.76 1.419; 7.26 2.755; 8.76 2.797; 10.26 2.797; 11.76 2.798

 average (electrostatic) potential at core
       1-123.9843       2-123.9244       3-123.8415       4-123.8338       5-123.5431
       6-123.8090       7-123.4989       8-123.6781       9-124.1277      10-123.9892
      11-123.7146      12-123.8687      13-121.7238      14-121.5230      15-121.7063
      16-121.8222      17-121.8222      18-121.7063      19-121.5230      20-121.7238
      21-123.8687      22-123.7146      23-123.9892      24-124.1276      25-123.6781
      26-123.4989      27-123.8090      28-123.5431      29-123.8338      30-123.8415
      31-123.9244      32-123.9843      33 -65.0570      34 -65.0467      35 -64.8107
      36 -64.9103      37 -64.9103      38 -64.8107      39 -65.0467      40 -65.0570
      41 -92.9882      42 -90.9128      43 -91.0426      44 -91.0634      45 -90.9966
      46 -90.9966      47 -91.0634      48 -91.0426      49 -90.9128      50 -92.9882
      51 -98.6926      52 -98.8190      53 -98.8190      54 -98.6926

−12.24 2.801; −10.74 2.803; −9.24 2.803; −7.74 2.792; −6.24 1.690; −4.74 −0.969; −3.24 −3.482; −1.74 −5.481; −0.24 −9.462; 1.26 −1.558; 2.76 −3.120; 4.26 −4.963; 5.76 1.414; 7.26 2.755; 8.76 2.802; 10.26 2.804; 11.76 2.802
```

The vacuum level less the inner cores' mean is 2.798 − (−104.826) = 107.624 eV on the first, and 2.801 − (−104.830) = 107.631 on the second.

At each point of the relaxation the driver returned the mean vacuum level and the held cores' mean potential, in eV.

| Point | Vacuum | Cores | Difference |
| --- | --- | --- | --- |
| 1 | 2.798 | −104.826 | 107.624 |
| 2 | 2.931 | −105.052 | 107.983 |
| 3 | 2.910 | −104.966 | 107.876 |
| 4 | 2.929 | −105.005 | 107.934 |

For both energies the error in eV is 0.070 for the inner cores' scatter, 0.107 for the last step of the relaxation and 0.007 for the mesh, which combine as √(0.070² + 0.107² + 0.007²) = 0.128. The slab's highest filled level lies 0.02 eV above the crystal's valence top. Within the atoms' spheres it is 88% O p, 6% Eu p and 6% Eu f, with under 1% on the 48% of the atoms that lie within 2.5 Å of the outermost. The slab's lowest empty level lies 0.09 eV below the crystal's conduction bottom. Next to none of it lies within the atoms' spheres, so it is mostly in the vacuum.

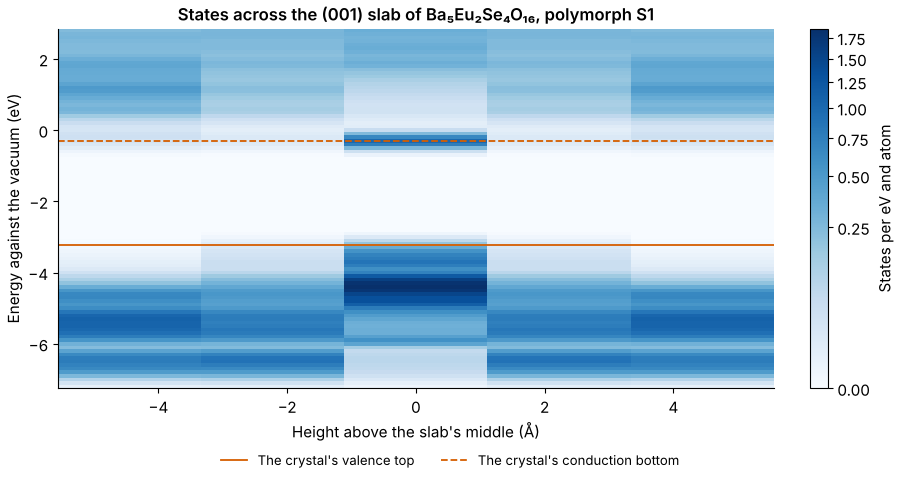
The density of states in slices across the (001) slab in r²SCAN+rVV10+U, counting only what lies within the atoms' spheres, with each atom shared between its two nearest slices. It comes from a 2×2×1 mesh with each level broadened by a Gaussian of 0.1 eV, so edges are blurred and a wide band can show false dips. The colour scale is stretched at its low end, so that faint states show.

These are the states per eV and atom near the edges, by slices of height in Å, for the upper half of the slab. Energies are in eV from the crystal's valence top.

| Energy | −1.1 to 1.1 | 1.1 to 3.3 | 3.3 to 5.6 |
| --- | --- | --- | --- |
| −2.38 | 0.326 | 0.832 | 1.017 |
| −2.18 | 0.328 | 0.743 | 1.062 |
| −1.98 | 0.477 | 0.782 | 1.038 |
| −1.78 | 0.785 | 0.497 | 0.614 |
| −1.58 | 1.345 | 0.462 | 0.601 |
| −1.38 | 1.507 | 0.528 | 0.666 |
| −1.18 | 1.864 | 0.382 | 0.340 |
| −0.98 | 1.592 | 0.229 | 0.121 |
| −0.78 | 0.728 | 0.084 | 0.035 |
| −0.58 | 0.766 | 0.046 | 0.007 |
| −0.38 | 0.788 | 0.035 | 0.003 |
| −0.18 | 0.566 | 0.023 | 0.001 |
| 0.02 | 0.191 | 0.008 | 0.000 |
| 0.22 | 0.013 | 0.000 | 0.000 |
| 0.42 | 0.000 | 0.000 | 0.000 |
| 0.62 | 0.000 | 0.000 | 0.000 |
| 0.82 | 0.000 | 0.000 | 0.000 |
| 1.42 | 0.000 | 0.000 | 0.000 |
| 1.62 | 0.000 | 0.000 | 0.000 |
| 1.82 | 0.000 | 0.000 | 0.000 |
| 2.02 | 0.000 | 0.000 | 0.000 |
| 2.22 | 0.000 | 0.000 | 0.000 |
| 2.42 | 0.000 | 0.000 | 0.000 |
| 2.62 | 0.038 | 0.001 | 0.001 |
| 2.82 | 0.758 | 0.010 | 0.017 |
| 3.02 | 0.670 | 0.014 | 0.038 |
| 3.22 | 0.050 | 0.006 | 0.023 |
| 3.42 | 0.006 | 0.022 | 0.049 |
| 3.62 | 0.019 | 0.071 | 0.155 |
| 3.82 | 0.033 | 0.140 | 0.296 |
| 4.02 | 0.038 | 0.131 | 0.294 |
| 4.22 | 0.061 | 0.182 | 0.400 |
| 4.42 | 0.089 | 0.224 | 0.490 |
| 4.62 | 0.124 | 0.174 | 0.349 |
| 4.82 | 0.184 | 0.196 | 0.351 |
| 5.02 | 0.298 | 0.254 | 0.391 |
| 5.22 | 0.291 | 0.236 | 0.329 |

### The hybrid's correction

A semilocal functional usually puts a crystal's filled levels too high and its gap too narrow. The effect of the hybrid HSE06 is found on a thin slab of 54 atoms cut on (001) and relaxed in PET-OMat, and on the crystal. Each is run in both functionals at one geometry, cutoff (500 eV) and mesh, so that those errors cancel. The slab gives the move of the valence top against the vacuum, and the crystal the change of the gap. The hybrid has no U.

The thin slab in r²SCAN+rVV10+U, with its cycles, its levels at the two edges and its planar average:

```
       N       E                     dE             d eps       ncg     rms          rms(c)
DAV:   1    -0.843372951470E+03   -0.84337E+03   -0.26068E+01  1665   0.408E+01    0.249E+01
DAV:   2    -0.843069970737E+03    0.30298E+00   -0.58425E+00  1785   0.116E+01    0.432E+01
DAV:   3    -0.843166563342E+03   -0.96593E-01   -0.79127E-01  1875   0.323E+00    0.480E+01
DAV:   4    -0.843145744471E+03    0.20819E-01   -0.13529E-01  2010   0.118E+00    0.542E+01
DAV:   5    -0.843171578675E+03   -0.25834E-01   -0.55902E-02  2070   0.637E-01    0.500E+01
DAV:   6    -0.843089920090E+03    0.81659E-01   -0.45940E-02  1830   0.105E+00    0.545E+01
DAV:   7    -0.842947613522E+03    0.14231E+00   -0.36422E+00  1845   0.940E+00    0.136E+02
DAV:   8    -0.843019665897E+03   -0.72052E-01   -0.86833E-01  1875   0.282E+00    0.155E+02
DAV:   9    -0.842981364624E+03    0.38301E-01   -0.10848E-01  2010   0.106E+00    0.151E+02
DAV:  10    -0.842982078479E+03   -0.71386E-03   -0.38554E-02  2115   0.490E-01    0.151E+02
DAV:  11    -0.843029233200E+03   -0.47155E-01   -0.35064E-02  1935   0.673E-01    0.154E+02
DAV:  12    -0.842979998127E+03    0.49235E-01   -0.31443E-02  1830   0.679E-01    0.149E+02
DAV:  13    -0.843054170378E+03   -0.74172E-01   -0.47458E-02  1680   0.886E-01    0.157E+02
DAV:  14    -0.842948798735E+03    0.10537E+00   -0.50577E-02  1695   0.902E-01    0.146E+02
DAV:  15    -0.842571783298E+03    0.37702E+00   -0.61339E-01  1620   0.270E+00    0.113E+02
DAV:  16    -0.842440673067E+03    0.13111E+00   -0.49685E-01  1935   0.257E+00    0.882E+01
DAV:  17    -0.842439103244E+03    0.15698E-02   -0.26240E-01  2010   0.184E+00    0.678E+01
DAV:  18    -0.842438378133E+03    0.72511E-03   -0.47230E-02  1935   0.916E-01    0.577E+01
DAV:  19    -0.842431467047E+03    0.69111E-02   -0.34533E-02  1935   0.804E-01    0.497E+01
DAV:  20    -0.842413702210E+03    0.17765E-01   -0.12222E-01  1740   0.150E+00    0.544E+01
DAV:  21    -0.842407820017E+03    0.58822E-02   -0.33301E-02  1785   0.743E-01    0.462E+01
DAV:  22    -0.842405673069E+03    0.21469E-02   -0.32049E-02  1980   0.652E-01    0.393E+01
DAV:  23    -0.842402500539E+03    0.31725E-02   -0.13265E-02  1830   0.454E-01    0.388E+01
DAV:  24    -0.842403987523E+03   -0.14870E-02   -0.50923E-03  1935   0.296E-01    0.367E+01
DAV:  25    -0.842401420247E+03    0.25673E-02   -0.81871E-03  1815   0.528E-01    0.312E+01
DAV:  26    -0.842398099883E+03    0.33204E-02   -0.16016E-02  1905   0.633E-01    0.245E+01
DAV:  27    -0.842391483878E+03    0.66160E-02   -0.37282E-02  1755   0.120E+00    0.135E+01
DAV:  28    -0.842391232738E+03    0.25114E-03   -0.28603E-02  2010   0.752E-01    0.608E+00
DAV:  29    -0.842393132636E+03   -0.18999E-02   -0.14228E-02  1890   0.744E-01    0.160E+00
DAV:  30    -0.842394207023E+03   -0.10744E-02   -0.62017E-03  1815   0.307E-01    0.205E+00
DAV:  31    -0.842394275240E+03   -0.68217E-04   -0.17875E-03  1830   0.209E-01    0.194E+00
DAV:  32    -0.842395081212E+03   -0.80597E-03   -0.56791E-04  1830   0.115E-01    0.167E+00
DAV:  33    -0.842396066675E+03   -0.98546E-03   -0.69357E-04  1740   0.161E-01    0.397E-01
DAV:  34    -0.842396699368E+03   -0.63269E-03   -0.36327E-04  1635   0.979E-02    0.510E-01
DAV:  35    -0.842398739607E+03   -0.20402E-02   -0.79240E-04  1695   0.237E-01    0.560E-01
DAV:  36    -0.842400605096E+03   -0.18655E-02   -0.10132E-03  1680   0.235E-01    0.692E-01
DAV:  37    -0.842402243416E+03   -0.16383E-02   -0.13120E-03  1845   0.235E-01    0.605E-01
DAV:  38    -0.842402808815E+03   -0.56540E-03   -0.46229E-04  1740   0.108E-01    0.541E-01
DAV:  39    -0.842402741102E+03    0.67713E-04   -0.12589E-04   990   0.390E-02    0.589E-01
DAV:  40    -0.842402905947E+03   -0.16485E-03   -0.38800E-05   945   0.353E-02    0.527E-01
DAV:  41    -0.842403014704E+03   -0.10876E-03   -0.32871E-05   870   0.239E-02    0.513E-01
DAV:  42    -0.842403075797E+03   -0.61093E-04   -0.16287E-05   915   0.181E-02    0.538E-01
DAV:  43    -0.842403686343E+03   -0.61055E-03   -0.11750E-04  1140   0.769E-02    0.513E-01
DAV:  44    -0.842404495845E+03   -0.80950E-03   -0.22196E-04  1335   0.113E-01    0.513E-01
DAV:  45    -0.842406367416E+03   -0.18716E-02   -0.10184E-03  1710   0.252E-01    0.643E-01
DAV:  46    -0.842410315850E+03   -0.39484E-02   -0.44917E-03  1830   0.556E-01    0.892E-01
DAV:  47    -0.842411149319E+03   -0.83347E-03   -0.20151E-03  1665   0.157E-01    0.767E-01
DAV:  48    -0.842411746980E+03   -0.59766E-03   -0.25570E-04  1320   0.930E-02    0.722E-01
DAV:  49    -0.842412235967E+03   -0.48899E-03   -0.23910E-04  1395   0.964E-02    0.625E-01
DAV:  50    -0.842413122983E+03   -0.88702E-03   -0.39215E-04  1470   0.146E-01    0.582E-01
DAV:  51    -0.842416164158E+03   -0.30412E-02   -0.45338E-03  1860   0.535E-01    0.385E-01
DAV:  52    -0.842417661760E+03   -0.14976E-02   -0.30626E-03  1890   0.303E-01    0.189E-01
DAV:  53    -0.842418113182E+03   -0.45142E-03   -0.59458E-04  1530   0.115E-01    0.175E-01
DAV:  54    -0.842418995209E+03   -0.88203E-03   -0.60591E-04  1500   0.178E-01    0.161E-01
DAV:  55    -0.842419923728E+03   -0.92852E-03   -0.10254E-03  1680   0.220E-01    0.170E-01
DAV:  56    -0.842420334071E+03   -0.41034E-03   -0.48370E-04  1500   0.108E-01    0.109E-01
DAV:  57    -0.842421124202E+03   -0.79013E-03   -0.74023E-04  1515   0.194E-01    0.138E-01
DAV:  58    -0.842421958787E+03   -0.83459E-03   -0.96270E-04  1545   0.212E-01    0.154E-01
DAV:  59    -0.842422842061E+03   -0.88327E-03   -0.28298E-03  1695   0.372E-01    0.192E-01
DAV:  60    -0.842423117540E+03   -0.27548E-03   -0.87770E-04  1440   0.919E-02    0.140E-01
DAV:  61    -0.842423352658E+03   -0.23512E-03   -0.16872E-04  1230   0.971E-02    0.130E-01
DAV:  62    -0.842423708425E+03   -0.35577E-03   -0.25206E-04  1380   0.115E-01    0.113E-01
DAV:  63    -0.842423832648E+03   -0.12422E-03   -0.13366E-04  1200   0.669E-02    0.104E-01
DAV:  64    -0.842424059020E+03   -0.22637E-03   -0.17089E-04  1230   0.898E-02    0.116E-01
DAV:  65    -0.842424430714E+03   -0.37169E-03   -0.29914E-04  1290   0.126E-01    0.111E-01
DAV:  66    -0.842424620401E+03   -0.18969E-03   -0.23740E-04  1185   0.102E-01    0.853E-02
DAV:  67    -0.842424844171E+03   -0.22377E-03   -0.17503E-04  1410   0.749E-02    0.658E-02
DAV:  68    -0.842424887088E+03   -0.42917E-04   -0.39486E-05   930   0.295E-02    0.617E-02
DAV:  69    -0.842424819335E+03    0.67753E-04   -0.22554E-05   780   0.450E-02    0.624E-02
DAV:  70    -0.842424873246E+03   -0.53911E-04   -0.88702E-06   750   0.296E-02    0.621E-02
DAV:  71    -0.842424938560E+03   -0.65314E-04   -0.12885E-05   750   0.349E-02    0.574E-02
DAV:  72    -0.842425080918E+03   -0.14236E-03   -0.49912E-05   855   0.588E-02    0.463E-02
DAV:  73    -0.842425181852E+03   -0.10093E-03   -0.42962E-05   960   0.486E-02    0.423E-02
DAV:  74    -0.842425273103E+03   -0.91251E-04   -0.50423E-05   945   0.590E-02    0.383E-02
DAV:  75    -0.842425426397E+03   -0.15329E-03   -0.63608E-05   975   0.622E-02    0.354E-02
DAV:  76    -0.842425653076E+03   -0.22668E-03   -0.15523E-04  1170   0.966E-02    0.329E-02
DAV:  77    -0.842425698565E+03   -0.45489E-04   -0.74514E-05  1110   0.382E-02    0.350E-02
DAV:  78    -0.842425714637E+03   -0.16071E-04   -0.10116E-05   780   0.244E-02
   1 F= -.84242571E+03 E0= -.84242571E+03  d E =-.178693E-42  mag=     0.0000

 spin component 1
 k-point     1 :       0.0000    0.0000    0.0000
  band No.  band energies     occupation 
    202      -0.5094      1.00000
    203      -0.3984      1.00000
    204      -0.2342      1.00000
    205       2.4710      0.00000
    206       2.5200      0.00000
    207       2.7313      0.00000

 spin component 2
 k-point     1 :       0.0000    0.0000    0.0000
  band No.  band energies     occupation 
    202      -0.4235      1.00000
    203      -0.3679      1.00000
    204      -0.2950      1.00000
    205       2.4701      0.00000
    206       2.5100      0.00000
    207       2.5128      0.00000

−13.24 2.809; −12.74 2.809; −12.24 2.809; −11.74 2.809; −11.24 2.809; −10.74 2.809; −10.24 2.809; −9.74 2.809; −9.24 2.808; −8.74 2.808; −8.24 2.807; −7.74 2.800; −7.24 2.763; −6.74 2.514; −6.24 1.703; −5.74 1.442; −5.24 1.968; −4.74 −0.959; −4.24 −4.978; −3.74 −6.303; −3.24 −3.488; −2.74 −3.404; −2.24 −8.971; −1.74 −5.505; −1.24 −1.443; −0.74 −1.216; −0.24 −9.495; 0.26 −9.146; 0.76 −1.051; 1.26 −1.588; 1.76 −5.653; 2.26 −8.978; 2.76 −3.133; 3.26 −3.726; 3.76 −6.241; 4.26 −4.959; 4.76 −0.748; 5.26 1.959; 5.76 1.428; 6.26 1.733; 6.76 2.533; 7.26 2.766; 7.76 2.801; 8.26 2.807; 8.76 2.808; 9.26 2.808; 9.76 2.809; 10.26 2.809; 10.76 2.809; 11.26 2.809; 11.76 2.809; 12.26 2.809; 12.76 2.809; 13.26 2.809
```

The crystal in r²SCAN+rVV10+U:

```
       N       E                     dE             d eps       ncg     rms          rms(c)
DAV:   1    -0.848255349237E+03   -0.84826E+03   -0.21700E+01  1620   0.375E+01    0.276E+01
DAV:   2    -0.847895306863E+03    0.36004E+00   -0.47369E+00  1800   0.110E+01    0.449E+01
DAV:   3    -0.848025977324E+03   -0.13067E+00   -0.57023E-01  1800   0.297E+00    0.491E+01
DAV:   4    -0.847964588085E+03    0.61389E-01   -0.18356E-01  1890   0.159E+00    0.458E+01
DAV:   5    -0.847752514318E+03    0.21207E+00   -0.87004E-01  1830   0.380E+00    0.280E+01
DAV:   6    -0.847705621067E+03    0.46893E-01   -0.29012E-01  1875   0.357E+00    0.153E+01
DAV:   7    -0.847715877961E+03   -0.10257E-01   -0.76512E-02  1770   0.837E-01    0.165E+01
DAV:   8    -0.847707992973E+03    0.78850E-02   -0.21960E-02  1965   0.529E-01    0.198E+01
DAV:   9    -0.847693319307E+03    0.14674E-01   -0.65835E-02  1815   0.179E+00    0.289E+01
DAV:  10    -0.847709351822E+03   -0.16033E-01   -0.75003E-02  1830   0.121E+00    0.354E+01
DAV:  11    -0.847741986398E+03   -0.32635E-01   -0.80421E-02  1980   0.163E+00    0.529E+01
DAV:  12    -0.847748634387E+03   -0.66480E-02   -0.24613E-02  1860   0.429E-01    0.570E+01
DAV:  13    -0.847748356509E+03    0.27788E-03   -0.57064E-03  1965   0.235E-01    0.541E+01
DAV:  14    -0.847705579147E+03    0.42777E-01   -0.11328E-01  1695   0.189E+00    0.199E+01
DAV:  15    -0.847698632726E+03    0.69464E-02   -0.80145E-02  1920   0.129E+00    0.240E+00
DAV:  16    -0.847701894674E+03   -0.32619E-02   -0.19617E-02  1890   0.926E-01    0.456E+00
DAV:  17    -0.847701264079E+03    0.63060E-03   -0.53480E-03  1695   0.436E-01    0.153E+00
DAV:  18    -0.847702844558E+03   -0.15805E-02   -0.31315E-03  1890   0.269E-01    0.114E+00
DAV:  19    -0.847704854872E+03   -0.20103E-02   -0.17601E-03  2040   0.270E-01    0.265E+00
DAV:  20    -0.847706577404E+03   -0.17225E-02   -0.12186E-03  2070   0.240E-01    0.301E+00
DAV:  21    -0.847707668592E+03   -0.10912E-02   -0.11226E-03  1920   0.240E-01    0.127E+00
DAV:  22    -0.847708964673E+03   -0.12961E-02   -0.11037E-03  2025   0.226E-01    0.575E-01
DAV:  23    -0.847710536365E+03   -0.15717E-02   -0.10586E-03  1830   0.250E-01    0.107E+00
DAV:  24    -0.847712496654E+03   -0.19603E-02   -0.17538E-03  1770   0.347E-01    0.624E-01
DAV:  25    -0.847713687863E+03   -0.11912E-02   -0.12592E-03  1860   0.235E-01    0.551E-01
DAV:  26    -0.847714789146E+03   -0.11013E-02   -0.88169E-04  1650   0.255E-01    0.379E-01
DAV:  27    -0.847715625273E+03   -0.83613E-03   -0.76587E-04  1770   0.201E-01    0.358E-01
DAV:  28    -0.847716532165E+03   -0.90689E-03   -0.84077E-04  1695   0.238E-01    0.240E-01
DAV:  29    -0.847717582590E+03   -0.10504E-02   -0.14044E-03  1740   0.304E-01    0.166E-01
DAV:  30    -0.847718383097E+03   -0.80051E-03   -0.12098E-03  1755   0.254E-01    0.418E-01
DAV:  31    -0.847719018486E+03   -0.63539E-03   -0.78610E-04  1725   0.212E-01    0.667E-01
DAV:  32    -0.847719224175E+03   -0.20569E-03   -0.21598E-04  1455   0.747E-02    0.567E-01
DAV:  33    -0.847719198813E+03    0.25362E-04   -0.20424E-05  1035   0.267E-02    0.586E-01
DAV:  34    -0.847719266944E+03   -0.68130E-04   -0.72485E-06   795   0.281E-02    0.553E-01
DAV:  35    -0.847719798665E+03   -0.53172E-03   -0.28826E-04  1470   0.163E-01    0.273E-01
DAV:  36    -0.847719984716E+03   -0.18605E-03   -0.68170E-05  1095   0.573E-02    0.148E-01
DAV:  37    -0.847720121470E+03   -0.13675E-03   -0.38740E-05  1005   0.461E-02    0.738E-02
DAV:  38    -0.847720233324E+03   -0.11185E-03   -0.14781E-05   720   0.365E-02    0.611E-02
DAV:  39    -0.847720359006E+03   -0.12568E-03   -0.25867E-05   855   0.376E-02    0.624E-02
DAV:  40    -0.847720591774E+03   -0.23277E-03   -0.60329E-05  1065   0.630E-02    0.654E-02
DAV:  41    -0.847721085677E+03   -0.49390E-03   -0.20302E-04  1410   0.137E-01    0.812E-02
DAV:  42    -0.847721607123E+03   -0.52145E-03   -0.25233E-04  1380   0.146E-01    0.981E-02
DAV:  43    -0.847722236264E+03   -0.62914E-03   -0.41309E-04  1590   0.179E-01    0.807E-02
DAV:  44    -0.847721955432E+03    0.28083E-03   -0.12712E-04  1245   0.984E-02    0.100E-01
DAV:  45    -0.847722007336E+03   -0.51904E-04   -0.17093E-05   855   0.265E-02    0.683E-02
DAV:  46    -0.847722353880E+03   -0.34654E-03   -0.93035E-05  1050   0.966E-02    0.534E-02
DAV:  47    -0.847722736539E+03   -0.38266E-03   -0.13514E-04  1245   0.112E-01    0.809E-02
DAV:  48    -0.847722908739E+03   -0.17220E-03   -0.58468E-05  1125   0.512E-02    0.111E-01
DAV:  49    -0.847722888243E+03    0.20496E-04   -0.10759E-05   870   0.163E-02    0.113E-01
DAV:  50    -0.847723211528E+03   -0.32328E-03   -0.81851E-05  1005   0.971E-02    0.131E-01
DAV:  51    -0.847723507941E+03   -0.29641E-03   -0.96091E-05  1170   0.907E-02    0.119E-01
DAV:  52    -0.847723613757E+03   -0.10582E-03   -0.38008E-05   975   0.390E-02    0.633E-02
DAV:  53    -0.847723600745E+03    0.13012E-04   -0.79328E-06   855   0.159E-02
   1 F= -.84772360E+03 E0= -.84772360E+03  d E =-.281273E-20  mag=    -0.0000

 spin component 1
 k-point     1 :       0.0000    0.0000    0.0000
  band No.  band energies     occupation 
    202       3.4253      1.00000
    203       3.4946      1.00000
    204       3.6767      1.00000
    205       6.6032      0.00000
    206       6.7096      0.00000
    207       7.2705      0.00000

 spin component 2
 k-point     1 :       0.0000    0.0000    0.0000
  band No.  band energies     occupation 
    202       3.4928      1.00000
    203       3.5325      1.00000
    204       3.5816      1.00000
    205       6.5805      0.00000
    206       6.6261      0.00000
    207       7.2619      0.00000
```

The thin slab in HSE06, with its cycles, its levels at the two edges and its planar average:

```
       N       E                     dE             d eps       ncg     rms          rms(c)
DAV:   1    -0.497070979687E+03   -0.49707E+03   -0.24612E-01  1620   0.204E+00    0.102E+00
DAV:   2    -0.497059518924E+03    0.11461E-01   -0.26526E-02  1710   0.103E+00    0.887E-01
DAV:   3    -0.497055307292E+03    0.42116E-02   -0.27129E-02  1830   0.583E-01    0.604E-01
DAV:   4    -0.497057280142E+03   -0.19728E-02   -0.75042E-03  1800   0.341E-01    0.417E-01
DAV:   5    -0.497058001927E+03   -0.72179E-03   -0.27129E-03  2040   0.257E-01    0.359E-01
DAV:   6    -0.497057965117E+03    0.36810E-04   -0.15590E-03  1620   0.332E-01    0.213E-01
DAV:   7    -0.497057985634E+03   -0.20517E-04   -0.14867E-03  1650   0.247E-01    0.208E-01
DAV:   8    -0.497058534827E+03   -0.54919E-03   -0.86198E-04  1650   0.198E-01    0.191E-01
DAV:   9    -0.497058834910E+03   -0.30008E-03   -0.43053E-04  1770   0.995E-02    0.177E-01
DAV:  10    -0.497059020421E+03   -0.18551E-03   -0.16376E-04  1440   0.738E-02    0.217E-01
DAV:  11    -0.497059111124E+03   -0.90703E-04   -0.12566E-04  1380   0.709E-02    0.205E-01
DAV:  12    -0.497059270286E+03   -0.15916E-03   -0.15935E-04  1320   0.950E-02    0.167E-01
DAV:  13    -0.497059453526E+03   -0.18324E-03   -0.11777E-04  1620   0.715E-02    0.160E-01
DAV:  14    -0.497059544289E+03   -0.90763E-04   -0.65046E-05  1140   0.464E-02    0.174E-01
DAV:  15    -0.497059592576E+03   -0.48287E-04   -0.44817E-05  1110   0.434E-02    0.181E-01
DAV:  16    -0.497059590556E+03    0.20201E-05   -0.29444E-05  1080   0.340E-02
   1 F= -.49705959E+03 E0= -.49705959E+03  d E =-.219689E-37  mag=    -0.0000

 spin component 1
 k-point     1 :       0.0000    0.0000    0.0000
  band No.  band energies     occupation 
    202      -1.2554      1.00000
    203      -1.1691      1.00000
    204      -0.8062      1.00000
    205       2.1621      0.00000
    206       2.1988      0.00000
    207       2.3315      0.00000

−13.24 2.775; −12.74 2.775; −12.24 2.775; −11.74 2.775; −11.24 2.775; −10.74 2.775; −10.24 2.775; −9.74 2.774; −9.24 2.774; −8.74 2.774; −8.24 2.773; −7.74 2.767; −7.24 2.730; −6.74 2.483; −6.24 1.680; −5.74 1.427; −5.24 1.970; −4.74 −0.946; −4.24 −4.962; −3.74 −6.284; −3.24 −3.439; −2.74 −3.335; −2.24 −8.909; −1.74 −5.453; −1.24 −1.384; −0.74 −1.131; −0.24 −9.391; 0.26 −9.043; 0.76 −0.967; 1.26 −1.529; 1.76 −5.601; 2.26 −8.916; 2.76 −3.064; 3.26 −3.679; 3.76 −6.222; 4.26 −4.943; 4.76 −0.735; 5.26 1.960; 5.76 1.414; 6.26 1.710; 6.76 2.502; 7.26 2.733; 7.76 2.768; 8.26 2.773; 8.76 2.774; 9.26 2.774; 9.76 2.774; 10.26 2.775; 10.76 2.775; 11.26 2.775; 11.76 2.775; 12.26 2.775; 12.76 2.775; 13.26 2.775
```

The crystal in HSE06:

```
       N       E                     dE             d eps       ncg     rms          rms(c)
DAV:   1    -0.500652351192E+03   -0.50065E+03   -0.57972E-05  1740   0.310E-02    0.160E-02
DAV:   2    -0.500652352855E+03   -0.16624E-05   -0.43461E-06  1380   0.887E-03    0.172E-02
DAV:   3    -0.500652353547E+03   -0.69212E-06   -0.95760E-07  1320   0.601E-03    0.195E-02
DAV:   4    -0.500652354851E+03   -0.13040E-05   -0.80459E-07   960   0.738E-03    0.104E-02
DAV:   5    -0.500652355914E+03   -0.10628E-05   -0.74975E-07   960   0.588E-03
   1 F= -.50065236E+03 E0= -.50065236E+03  d E =-.473772E-18  mag=    -0.0000

 spin component 1
 k-point     1 :       0.0000    0.0000    0.0000
  band No.  band energies     occupation 
    202       2.5865      1.00000
    203       2.7561      1.00000
    204       3.0329      1.00000
    205       6.1408      0.00000
    206       6.3383      0.00000
    207       7.6655      0.00000
```

| eV | r²SCAN+rVV10+U | HSE06 |
| --- | --- | --- |
| Slab (1×1×1): vacuum level | 2.809 | 2.775 |
| Slab: highest filled level | −0.234 | −0.806 |
| Slab: their difference | 3.043 | 3.581 |
| Crystal (1×1×1): highest filled level | 3.677 | 3.033 |
| Crystal: lowest empty level | 6.580 | 6.141 |
| Crystal: gap on that mesh | 2.903 | 3.108 |

HSE06 changes the ionisation energy by 3.581 − 3.043 = +0.538 eV, and the gap by +0.205 eV, to 3.11. The electron affinity therefore changes by +0.333 eV. These changes are applied to every face, which assumes that the thin slab's levels respond as the crystal's do. As a test, the thin slab's own gap goes from 2.704 to 2.968 eV, a change that differs from the crystal's by 0.059 eV. That is taken as the error of the shift, though it tests the gap and not the valence top alone.

### The alignment

| Face | Ionisation energy, r²SCAN+rVV10+U (eV) | Electron affinity (eV) | Ionisation energy, shifted by HSE06 (eV) | Electron affinity (eV) |
| --- | --- | --- | --- | --- |
| (001) | 3.22 | 0.32 | 3.76 | 0.65 |

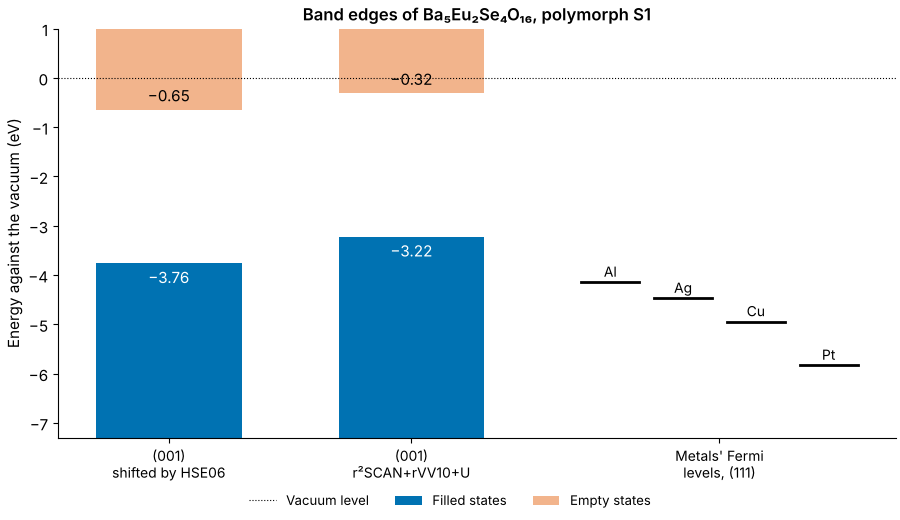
The band edges against the vacuum, face by face, beside the Fermi levels of metals as calculated in r²SCAN+rVV10.

In r²SCAN+rVV10+U the (001) slab has no state as much as 0.15 eV inside the crystal's gap, on its k-mesh.

By the Schottky–Mott rule a metal of work function Φ has a barrier of Φ less the affinity for electrons, and of the ionisation energy less Φ for holes. A negative barrier means that carriers spill in. Real interfaces have states of their own, which draw the barriers toward a common value. The metals' work functions come from (111) slabs, calculated in r²SCAN+rVV10 by the same method. For each, the Fermi level and the planar average were:

```
Al, 9 layers, 20×20×1 mesh

 E-fermi :   4.0038     XC(G=0):  -7.6679     alpha+bet : -9.9940

−14.64 8.146; −13.14 8.146; −11.64 8.032; −10.14 3.371; −8.64 −3.695; −7.14 −11.490; −5.64 3.044; −4.14 −6.661; −2.64 −9.401; −1.14 3.188; 0.36 −9.142; 1.86 −6.858; 3.36 3.047; 4.86 −11.383; 6.36 −4.547; 7.86 2.814; 9.36 −13.411; 10.86 7.278; 12.36 8.130; 13.86 8.147; 15.36 8.145
```

So Al has 8.146 − (4.004) = 4.14 eV.

```
Ag, 9 layers, 20×20×1 mesh

 E-fermi :   3.0705     XC(G=0):  -8.9833     alpha+bet : -6.3007

−15.12 7.538; −13.62 7.537; −12.12 7.489; −10.62 5.384; −9.12 −10.134; −7.62 −4.396; −6.12 2.654; −4.62 −13.264; −3.12 0.235; −1.62 −0.237; −0.12 −13.071; 1.38 2.918; 2.88 −5.026; 4.38 −9.917; 5.88 3.656; 7.38 −9.875; 8.88 −4.741; 10.38 3.585; 11.88 7.450; 13.38 7.536; 14.88 7.538
```

So Ag has 7.538 − (3.070) = 4.47 eV.

```
Cu, 10 layers, 22×22×1 mesh

 E-fermi :   1.7365     XC(G=0):  -9.4817     alpha+bet : -7.3724

−14.81 6.679; −13.31 6.674; −11.81 6.627; −10.31 4.255; −8.81 −5.879; −7.31 −8.695; −5.81 −1.137; −4.31 0.255; −2.81 −7.567; −1.31 −7.301; 0.19 0.661; 1.69 −1.623; 3.19 −9.003; 4.69 −5.147; 6.19 1.355; 7.69 −3.765; 9.19 −9.046; 10.69 5.743; 12.19 6.656; 13.69 6.675; 15.19 6.680
```

So Cu has 6.679 − (1.736) = 4.94 eV.

```
Pt, 9 layers, 20×20×1 mesh

 E-fermi :   4.3449     XC(G=0): -10.1580     alpha+bet : -9.2344

−14.69 10.172; −13.19 10.170; −11.69 10.127; −10.19 6.765; −8.69 −10.223; −7.19 −10.721; −5.69 3.965; −4.19 −12.144; −2.69 −10.215; −1.19 3.995; 0.31 −12.902; 1.81 −9.117; 3.31 3.831; 4.81 −13.684; 6.31 −8.427; 7.81 4.113; 9.31 −14.334; 10.81 9.616; 12.31 10.164; 13.81 10.171; 15.31 10.172
```

So Pt has 10.172 − (4.345) = 5.83 eV.

The barriers are those on (001) in the HSE06-shifted levels, whose ionisation energy is 3.76 eV and affinity 0.65 eV.

| Metal | Φ on (111) (eV) | Barrier for electrons (eV) | Barrier for holes (eV) |
| --- | --- | --- | --- |
| Al | 4.14 | 3.49 | −0.38 |
| Ag | 4.47 | 3.82 | −0.71 |
| Cu | 4.94 | 4.29 | −1.18 |
| Pt | 5.83 | 5.18 | −2.07 |

### Wall times

VASP, r²SCAN+rVV10+U: the crystal of 54 atoms on a 2×2×2 mesh took 134 minutes on a machine with 16 CPU cores. VASP, HSE06 and r²SCAN+rVV10+U together: the crystal of 54 atoms on a 1×1×1 mesh took 147 minutes on a machine with 60 CPU cores. VASP, HSE06 and r²SCAN+rVV10+U together: the thin slab of 54 atoms on a 1×1×1 mesh took 171 minutes on half of a machine with 60 CPU cores.

### Result

On (001), the lowest of the faces that give band edges in DFT, the ionisation energy is 3.76 ± 0.14 eV and the electron affinity 0.65 ± 0.14 eV in the HSE06-shifted levels, with a gap of 3.11 eV. The error in eV is 0.070 for the inner cores' scatter, 0.107 for the last step of the relaxation, 0.007 for the mesh and 0.059 for the hybrid's shift, which combine as √(0.070² + 0.107² + 0.007² + 0.059²) = 0.141, and leaves out the functional's own. In r²SCAN+rVV10+U they are 3.22 and 0.32 eV.

By the Schottky–Mott rule, which ignores the interface's own states, the barrier for electrons from Al is 3.49 eV, and that for holes from Pt is none. Water's redox levels weren't simulated, so nothing is claimed about splitting it.

### Limits

The faces are clean and in vacuum. Water, adsorbates or another termination add dipoles, which would move these levels. Spin–orbit coupling is left out, and would move an edge that lies on a heavy element. An edge that lies in a shell with a U moves with that U, whose own error isn't in the bar, and multiplets are left out.

## Adsorption of small molecules on Ba₅Eu₂Se₄O₁₆, polymorph S1

### Set-up

The slabs are cut from polymorph S1, as DFT relaxed it. Its indices are those of the surface energies.

The adsorption energy is E = E_both − E_slab − E_molecule, which is negative where the molecule binds. It bears on how the crystal takes to air, and on its use as a sensor or a catalyst.

The face is (001), on its best cut. It is in a slab of 54 atoms whose surface cell is 8.88 by 9.14 Å at 90.0°, with one molecule in it. The sites are searched in PET-MAD, an open machine-learned potential trained on r²SCAN, with the D3 dispersion correction added. In each try the molecule is turned at random, lowered at a random place until it touches, and relaxed together with 17 of the slab's atoms. Those over 4 Å under the top are held. So are the magnetic atoms and their nearest neighbours, out to 1.15 times each one's shortest distance, where PET-OMat had relaxed them, since PET-MAD has no spin. Any binding to them is therefore unsure, in either direction. Water is also started split, as OH and H. A molecule counts as split if its own bonds have changed. After each try the molecule is taken away and the face relaxed again. If that lies over 0.05 eV under the clean face, the molecule has also set off a change of the face, and E_slab is the changed face's energy. A try doesn't count if it gains over 6 eV, if it only swaps an H with the slab, or if the molecule or a piece of it ends over 4.5 Å from the slab.

### The search

PET-MAD returned −377.7105 eV for the clean slab, and the following for the molecules alone.

| Molecule | Energy (eV) | Bonds (Å) |
| --- | --- | --- |
| H₂O | −15.3019 | O–H 0.96, O–H 0.96 |
| CO₂ | −24.7570 | C–O 1.16, C–O 1.16 |
| CO | −16.0395 | O–C 1.13 |
| NH₃ | −20.7768 | N–H 1.01, N–H 1.01, N–H 1.01 |

#### H₂O

The contacts are the shortest distance from each of the molecule's elements to the slab, and name the molecule's atom first. The height is its mean above the face's outermost atom.

| Started | Ended | Energy (eV) | E_slab (eV) | Adsorption energy (eV) | Its bonds (Å) | Closest contacts (Å) | Height (Å) | Face's largest move (Å) | Counts |
| --- | --- | --- | --- | --- | --- | --- | --- | --- | --- |
| whole | whole | −394.0402 | −377.7105 | −1.028 | O–H 0.96, O–H 0.99 | H–O 1.77, O–O 2.64 | 1.08 | 0.09 | yes |
| whole | whole | −394.0397 | −377.7105 | −1.027 | O–H 0.96, O–H 0.99 | H–O 1.79, O–O 2.66 | 1.00 | 0.09 | yes |
| whole | whole | −394.0385 | −377.7105 | −1.026 | O–H 0.96, O–H 0.99 | H–O 1.77, O–O 2.65 | 0.93 | 0.11 | yes |
| whole | whole | −394.0357 | −377.7105 | −1.023 | O–H 0.96, O–H 0.99 | H–O 1.73, O–O 2.63 | 1.11 | 0.10 | yes |
| whole | whole | −394.0315 | −377.7105 | −1.019 | O–H 0.96, O–H 0.99 | H–O 1.76, O–O 2.63 | 1.21 | 0.13 | yes |
| whole | whole | −394.0283 | −377.7105 | −1.016 | O–H 0.96, O–H 0.99 | H–O 1.77, O–O 2.63 | 1.27 | 0.10 | yes |
| split | whole | −394.0216 | −377.7105 | −1.009 | O–H 0.96, O–H 0.99 | H–O 1.78, O–O 2.66 | 0.57 | 0.09 | yes |
| whole | whole | −394.0165 | −377.7105 | −1.004 | O–H 0.96, O–H 0.99 | H–O 1.76, O–O 2.64 | 0.62 | 0.12 | yes |
| whole | whole | −394.0079 | −377.7105 | −0.995 | O–H 0.96, O–H 0.99 | H–O 1.76, O–O 2.63 | 1.47 | 0.12 | yes |
| whole | whole | −393.9831 | −377.7105 | −0.971 | O–H 0.96, O–H 0.99 | H–O 1.79, O–O 2.66 | 1.35 | 0.10 | yes |
| split | whole | −393.8283 | −377.7105 | −0.816 | O–H 0.97, O–H 0.97 | H–O 1.97, O–O 2.90 | 0.09 | 0.14 | yes |
| split | whole | −393.7801 | −377.7105 | −0.768 | O–H 0.97, O–H 0.97 | H–O 1.88, O–O 2.85 | 0.10 | 0.07 | yes |
| whole | whole | −393.7518 | −377.7105 | −0.739 | O–H 0.97, O–H 0.97 | H–O 1.94, O–O 2.87 | −0.03 | 0.19 | yes |
| split | whole | −393.7512 | −377.7105 | −0.739 | O–H 0.96, O–H 0.97 | H–O 1.93, O–O 2.86 | 0.01 | 0.20 | yes |
| whole | whole | −393.6379 | −377.7105 | −0.625 | O–H 0.96, O–H 0.97 | H–O 1.98, O–O 2.93 | −0.06 | 0.10 | yes |
| whole | whole | −393.6317 | −377.7105 | −0.619 | O–H 0.96, O–H 0.97 | H–O 1.82, O–O 2.77 | 0.19 | 0.11 | yes |
| whole | whole | −393.5716 | −377.7105 | −0.559 | O–H 0.96, O–H 0.97 | H–O 1.94, O–O 2.90 | 0.09 | 0.14 | yes |
| whole | whole | −393.5627 | −377.7105 | −0.550 | O–H 0.96, O–H 0.97 | H–O 1.91, O–O 2.88 | 0.49 | 0.17 | yes |
| split | split | −393.0600 | −377.7105 | −0.048 | O–H 0.96 | H–O 0.97, O–Ba 2.26 | 0.79 | 0.39 | yes |
| split | split | −393.0367 | −377.7105 | −0.024 | O–H 0.96 | H–O 0.97, O–Ba 2.26 | 1.10 | 0.57 | yes |
| split | split | −393.0226 | −377.7105 | −0.010 | O–H 0.96 | H–O 0.97, O–Ba 2.24 | 1.30 | 0.53 | yes |
| split | split | −393.0064 | −377.7105 | 0.006 | O–H 0.96 | H–O 0.97, O–Ba 2.25 | 1.41 | 0.58 | yes |
| split | split | −392.9105 | −377.7105 | 0.102 | O–H 0.96 | H–O 0.97, O–Se 2.43 | 0.01 | 0.56 | yes |
| split | split | −392.6001 | −377.7105 | 0.412 | O–H 0.96 | H–O 0.97, O–Ba 2.35 | 0.46 | 0.67 | yes, though still falling |
| split | split | −390.7038 | −377.7105 | 2.309 | O–H 0.95 | H–Se 1.65, O–Ba 2.28 | 1.56 | 0.38 | yes |
| split | split | −389.8092 | −377.7105 | 3.203 | O–H 0.96 | O–Se 2.06, H–Ba 2.34 | 0.32 | 0.67 | yes |
| split | split | −389.5944 | −377.7105 | 3.418 | O–H 0.97 | H–O 1.69, O–Ba 2.29 | 0.59 | 0.44 | yes, though still falling |
| split | split | −389.3303 | −377.7105 | 3.682 | O–H 0.96 | H–Se 1.94, O–Se 2.33 | −0.29 | 0.47 | yes |

#### CO₂

| Started | Ended | Energy (eV) | E_slab (eV) | Adsorption energy (eV) | Its bonds (Å) | Closest contacts (Å) | Height (Å) | Face's largest move (Å) | Counts |
| --- | --- | --- | --- | --- | --- | --- | --- | --- | --- |
| whole | whole | −403.2994 | −377.7105 | −0.832 | C–O 1.15, C–O 1.17 | O–Ba 2.95, C–O 3.35 | 1.48 | 0.06 | yes |
| whole | whole | −403.2993 | −377.7105 | −0.832 | C–O 1.15, C–O 1.17 | C–O 2.77, O–O 2.93 | 1.42 | 0.06 | yes |
| whole | whole | −403.2992 | −377.7105 | −0.832 | C–O 1.15, C–O 1.17 | C–O 2.76, O–Ba 2.89 | 1.57 | 0.08 | yes |
| whole | whole | −403.2984 | −377.7105 | −0.831 | C–O 1.15, C–O 1.17 | O–Ba 2.98, C–Se 3.40 | 1.55 | 0.07 | yes |
| whole | whole | −403.2883 | −377.7105 | −0.821 | C–O 1.15, C–O 1.17 | O–Ba 2.98, C–Se 3.46 | 1.59 | 0.06 | yes |
| whole | whole | −403.2837 | −377.7105 | −0.816 | C–O 1.15, C–O 1.17 | C–O 2.85, O–Ba 2.94 | 1.45 | 0.09 | yes |
| whole | whole | −403.2781 | −377.7105 | −0.811 | C–O 1.15, C–O 1.17 | O–Ba 3.00, C–Se 3.46 | 1.56 | 0.07 | yes |
| whole | whole | −403.2684 | −377.7105 | −0.801 | C–O 1.15, C–O 1.17 | O–Ba 3.00, C–Se 3.45 | 1.42 | 0.06 | yes |
| whole | whole | −403.2534 | −377.7105 | −0.786 | C–O 1.15, C–O 1.17 | O–Ba 2.99, C–O 3.33 | 1.28 | 0.09 | yes |
| whole | whole | −403.2501 | −377.7105 | −0.783 | C–O 1.15, C–O 1.17 | O–Ba 2.93, C–O 3.60 | 1.91 | 0.06 | yes |
| whole | whole | −403.1925 | −377.7105 | −0.725 | C–O 1.16, C–O 1.16 | O–O 3.24, C–Se 3.44 | 0.80 | 0.07 | yes |
| whole | whole | −403.1852 | −377.7105 | −0.718 | C–O 1.16, C–O 1.16 | O–O 3.14, C–O 3.22 | 0.81 | 0.05 | yes |
| whole | whole | −403.1327 | −377.7105 | −0.665 | C–O 1.16, C–O 1.16 | O–O 3.17, C–O 3.49 | 0.75 | 0.07 | yes |
| whole | whole | −403.1188 | −377.7105 | −0.651 | C–O 1.16, C–O 1.16 | O–O 3.27, C–Se 3.40 | 1.15 | 0.06 | yes |

#### CO

| Started | Ended | Energy (eV) | E_slab (eV) | Adsorption energy (eV) | Its bonds (Å) | Closest contacts (Å) | Height (Å) | Face's largest move (Å) | Counts |
| --- | --- | --- | --- | --- | --- | --- | --- | --- | --- |
| whole | whole | −394.2087 | −377.7105 | −0.459 | O–C 1.13 | C–Ba 3.20, O–Se 4.01 | 1.98 | 0.08 | yes |
| whole | whole | −394.2082 | −377.7105 | −0.458 | O–C 1.13 | C–Ba 3.24, O–Se 3.86 | 1.87 | 0.07 | yes |
| whole | whole | −394.1957 | −377.7105 | −0.446 | O–C 1.12 | C–O 3.07, O–O 3.62 | 1.98 | 0.07 | yes |
| whole | whole | −394.1857 | −377.7105 | −0.436 | O–C 1.13 | C–Ba 3.18, O–Ba 4.27 | 2.43 | 0.06 | yes |
| whole | whole | −394.1654 | −377.7105 | −0.415 | O–C 1.13 | C–Ba 3.19, O–Ba 4.30 | 2.54 | 0.09 | yes |
| whole | whole | −394.1629 | −377.7105 | −0.413 | O–C 1.13 | O–Ba 3.05, C–O 3.30 | 1.47 | 0.05 | yes |
| whole | whole | −394.1625 | −377.7105 | −0.412 | O–C 1.13 | O–Ba 3.05, C–O 3.37 | 1.57 | 0.06 | yes |
| whole | whole | −394.1531 | −377.7105 | −0.403 | O–C 1.13 | C–O 3.06, O–Ba 3.08 | 1.80 | 0.06 | yes |
| whole | whole | −394.1307 | −377.7105 | −0.381 | O–C 1.13 | O–Ba 3.08, C–O 3.11 | 1.80 | 0.05 | yes |
| whole | whole | −394.1187 | −377.7105 | −0.369 | O–C 1.14 | O–Ba 3.13, C–Se 3.25 | 1.46 | 0.06 | yes |
| whole | whole | −394.0887 | −377.7105 | −0.339 | O–C 1.13 | C–O 3.22, O–Se 3.37 | 0.81 | 0.06 | yes |
| whole | whole | −394.0314 | −377.7105 | −0.281 | O–C 1.13 | C–O 3.48, O–Se 3.60 | 1.43 | 0.04 | yes |
| whole | whole | −394.0254 | −377.7105 | −0.275 | O–C 1.13 | C–Se 3.31, O–O 3.36 | 0.91 | 0.05 | yes |
| whole | whole | −393.9799 | −377.7105 | −0.230 | O–C 1.13 | C–Se 3.50, O–Se 3.87 | 1.57 | 0.04 | yes |

#### NH₃

| Started | Ended | Energy (eV) | E_slab (eV) | Adsorption energy (eV) | Its bonds (Å) | Closest contacts (Å) | Height (Å) | Face's largest move (Å) | Counts |
| --- | --- | --- | --- | --- | --- | --- | --- | --- | --- |
| whole | whole | −399.4480 | −377.7105 | −0.961 | N–H 1.01, N–H 1.01, N–H 1.02 | H–O 2.33, N–Ba 2.94 | 1.51 | 0.09 | yes |
| whole | whole | −399.4475 | −377.7105 | −0.960 | N–H 1.01, N–H 1.01, N–H 1.02 | H–O 2.21, N–Ba 2.97 | 1.39 | 0.10 | yes |
| whole | whole | −399.4393 | −377.7105 | −0.952 | N–H 1.01, N–H 1.02, N–H 1.02 | H–O 2.52, N–Ba 3.01 | 1.06 | 0.24 | yes |
| whole | whole | −399.4233 | −377.7105 | −0.936 | N–H 1.01, N–H 1.02, N–H 1.02 | H–O 2.30, N–Ba 2.94 | 1.46 | 0.10 | yes |
| whole | whole | −399.4227 | −377.7105 | −0.935 | N–H 1.01, N–H 1.01, N–H 1.02 | H–O 2.16, N–Ba 2.93 | 1.64 | 0.09 | yes |
| whole | whole | −399.4162 | −377.7105 | −0.929 | N–H 1.01, N–H 1.02, N–H 1.02 | H–O 2.80, N–Ba 2.94 | 1.52 | 0.10 | yes |
| whole | whole | −399.4117 | −377.7105 | −0.924 | N–H 1.01, N–H 1.02, N–H 1.02 | N–Ba 2.95, H–Se 3.14 | 1.59 | 0.10 | yes |
| whole | whole | −399.3848 | −377.7105 | −0.897 | N–H 1.01, N–H 1.01, N–H 1.02 | H–O 2.18, N–Ba 2.91 | 1.93 | 0.07 | yes |
| whole | whole | −399.3767 | −377.7105 | −0.889 | N–H 1.01, N–H 1.02, N–H 1.02 | H–O 2.63, N–Ba 2.95 | 1.32 | 0.11 | yes |
| whole | whole | −399.0388 | −377.7105 | −0.552 | N–H 1.01, N–H 1.01, N–H 1.02 | H–O 2.44, N–Se 2.99 | 0.58 | 0.08 | yes |
| whole | whole | −399.0158 | −377.7105 | −0.529 | N–H 1.01, N–H 1.01, N–H 1.02 | H–O 2.25, N–Se 3.11 | 0.78 | 0.08 | yes |
| whole | whole | −398.9529 | −377.7105 | −0.466 | N–H 1.01, N–H 1.01, N–H 1.02 | H–O 2.60, N–Se 3.07 | 1.09 | 0.12 | yes |
| whole | whole | −398.9223 | −377.7105 | −0.435 | N–H 1.01, N–H 1.01, N–H 1.01 | H–O 2.39, N–Se 2.98 | 0.63 | 0.16 | yes |
| whole | whole | −398.6507 | −377.7105 | −0.163 | N–H 1.01, N–H 1.01, N–H 1.01 | H–Se 2.91, N–Se 3.26 | 1.51 | 0.04 | yes |

For the most strongly bound try, H₂O, E = −394.0402 − (−377.7105) − (−15.3019) = −1.028 eV. The whole search took 4 minutes on a machine with 60 CPU cores.

### The check in DFT

These lowest tries are run as they are in r²SCAN+rVV10+U, with a dipole correction, a 600 eV cutoff and a 2×2×1 mesh. Forces remain, since DFT relaxes nothing here and the held atoms never moved. Some spins start up and the others down, as in the lowest order that fits the crystal's cell. No other order or filling of the orbitals was tried in the slabs. U is 6.7 eV on Eu, as calculated for this crystal. The crystal's cell and atoms were relaxed without U, and are kept. For the clean slab VASP printed:

```
       N       E                     dE             d eps       ncg     rms          rms(c)
DAV:   1    -0.845917951585E+03   -0.84592E+03   -0.36828E+01  6688   0.573E+01    0.354E+01
DAV:   2    -0.842677913714E+03    0.32400E+01   -0.13557E+01  7424   0.205E+01    0.401E+01
DAV:   3    -0.843060998473E+03   -0.38308E+00   -0.35310E+00  7528   0.659E+00    0.325E+01
DAV:   4    -0.843168245797E+03   -0.10725E+00   -0.10799E+00  7424   0.653E+00    0.219E+01
DAV:   5    -0.843180972799E+03   -0.12727E-01   -0.10046E+00  7304   0.459E+00    0.199E+01
DAV:   6    -0.843178979607E+03    0.19932E-02   -0.25629E-01  7520   0.181E+00    0.230E+01
DAV:   7    -0.843186189118E+03   -0.72095E-02   -0.47416E-02  7208   0.988E-01    0.263E+01
DAV:   8    -0.843104992420E+03    0.81197E-01   -0.17718E-01  6888   0.233E+00    0.123E+01
DAV:   9    -0.843088708399E+03    0.16284E-01   -0.80309E-02  7624   0.118E+00    0.832E+00
DAV:  10    -0.843078264070E+03    0.10444E-01   -0.64512E-02  7384   0.162E+00    0.435E+00
DAV:  11    -0.843089555936E+03   -0.11292E-01   -0.47193E-02  7056   0.998E-01    0.268E+00
DAV:  12    -0.843093550407E+03   -0.39945E-02   -0.10628E-02  7736   0.436E-01    0.222E+00
DAV:  13    -0.843094979813E+03   -0.14294E-02   -0.38230E-03  6928   0.199E-01    0.228E+00
DAV:  14    -0.843096074371E+03   -0.10946E-02   -0.17976E-03  5760   0.100E-01    0.209E+00
DAV:  15    -0.843111143254E+03   -0.15069E-01   -0.47150E-03  6840   0.511E-01    0.199E+00
DAV:  16    -0.843125989894E+03   -0.14847E-01   -0.59297E-03  6912   0.562E-01    0.127E+00
DAV:  17    -0.843145012263E+03   -0.19022E-01   -0.78175E-03  6504   0.578E-01    0.119E+00
DAV:  18    -0.843158533248E+03   -0.13521E-01   -0.51481E-03  7368   0.454E-01    0.822E-01
DAV:  19    -0.843161065768E+03   -0.25325E-02   -0.20578E-03  6360   0.162E-01    0.837E-01
DAV:  20    -0.843160239041E+03    0.82673E-03   -0.35017E-04  4032   0.789E-02    0.840E-01
DAV:  21    -0.843172491869E+03   -0.12253E-01   -0.18243E-03  5848   0.370E-01    0.722E-01
DAV:  22    -0.843199085022E+03   -0.26593E-01   -0.91463E-03  6736   0.836E-01    0.755E-01
DAV:  23    -0.843234281346E+03   -0.35196E-01   -0.23732E-02  7008   0.126E+00    0.449E-01
DAV:  24    -0.843259159359E+03   -0.24878E-01   -0.28715E-02  7432   0.998E-01    0.829E-01
DAV:  25    -0.843277311776E+03   -0.18152E-01   -0.12298E-02  7144   0.897E-01    0.101E+00
DAV:  26    -0.843287993700E+03   -0.10682E-01   -0.10220E-02  7168   0.617E-01    0.639E-01
DAV:  27    -0.843290861654E+03   -0.28680E-02   -0.34399E-03  5936   0.236E-01    0.671E-01
DAV:  28    -0.843292186097E+03   -0.13244E-02   -0.65193E-04  5152   0.150E-01    0.818E-01
DAV:  29    -0.843295811867E+03   -0.36258E-02   -0.14042E-03  6296   0.329E-01    0.691E-01
DAV:  30    -0.843297664171E+03   -0.18523E-02   -0.88051E-04  5016   0.139E-01    0.597E-01
DAV:  31    -0.843304468072E+03   -0.68039E-02   -0.54322E-03  6616   0.729E-01    0.613E-01
DAV:  32    -0.843309483184E+03   -0.50151E-02   -0.51709E-03  6808   0.486E-01    0.759E-01
DAV:  33    -0.843309996297E+03   -0.51311E-03   -0.14067E-03  5200   0.104E-01    0.592E-01
DAV:  34    -0.843312217885E+03   -0.22216E-02   -0.81201E-04  4896   0.283E-01    0.710E-01
DAV:  35    -0.843315192652E+03   -0.29748E-02   -0.47216E-03  6768   0.626E-01    0.968E-01
DAV:  36    -0.843316316739E+03   -0.11241E-02   -0.17593E-03  5856   0.186E-01    0.659E-01
DAV:  37    -0.843316367786E+03   -0.51046E-04   -0.22933E-04  4160   0.614E-02
   1 F= -.84331637E+03 E0= -.84331637E+03  d E =-.408779E-18  mag=    -0.0003

  FREE ENERGIE OF THE ION-ELECTRON SYSTEM (eV)
  ---------------------------------------------------
  free  energy   TOTEN  =      -843.31636779 eV

  energy  without entropy=     -843.31636779  energy(sigma->0) =     -843.31636779

 dipolmoment           0.000000      0.000000      0.251223 electrons x Angstroem
```

With H₂O:

```
       N       E                     dE             d eps       ncg     rms          rms(c)
DAV:   1    -0.859384577280E+03   -0.85938E+03   -0.17953E+01  6990   0.363E+01    0.269E+01
DAV:   2    -0.859372966100E+03    0.11611E-01   -0.46740E+00  7515   0.116E+01    0.405E+01
DAV:   3    -0.859467604460E+03   -0.94638E-01   -0.66612E-01  7950   0.318E+00    0.431E+01
DAV:   4    -0.859518333308E+03   -0.50729E-01   -0.14986E-01  8595   0.124E+00    0.475E+01
DAV:   5    -0.859528912824E+03   -0.10580E-01   -0.59213E-02  8550   0.506E-01    0.477E+01
DAV:   6    -0.859461445365E+03    0.67467E-01   -0.48882E-02  7620   0.137E+00    0.455E+01
DAV:   7    -0.859259967541E+03    0.20148E+00   -0.25756E-01  7125   0.419E+00    0.390E+01
DAV:   8    -0.859221001220E+03    0.38966E-01   -0.22435E-01  8325   0.213E+00    0.339E+01
DAV:   9    -0.859215964447E+03    0.50368E-02   -0.37307E-02  7560   0.625E-01    0.330E+01
DAV:  10    -0.859222175936E+03   -0.62115E-02   -0.92126E-03  7845   0.315E-01    0.335E+01
DAV:  11    -0.859203458972E+03    0.18717E-01   -0.12967E-02  7470   0.501E-01    0.289E+01
DAV:  12    -0.859112467500E+03    0.90991E-01   -0.26933E-01  7005   0.306E+00    0.143E+01
DAV:  13    -0.859113293334E+03   -0.82583E-03   -0.11663E-01  8325   0.140E+00    0.909E+00
DAV:  14    -0.859113832330E+03   -0.53900E-03   -0.20133E-02  8415   0.735E-01    0.653E+00
DAV:  15    -0.859119155369E+03   -0.53230E-02   -0.27161E-02  7575   0.121E+00    0.602E+00
DAV:  16    -0.859124654123E+03   -0.54988E-02   -0.15270E-02  7845   0.456E-01    0.325E+00
DAV:  17    -0.859132742367E+03   -0.80882E-02   -0.72417E-03  7905   0.581E-01    0.354E+00
DAV:  18    -0.859144673863E+03   -0.11931E-01   -0.93032E-03  7260   0.674E-01    0.157E+00
DAV:  19    -0.859151322519E+03   -0.66487E-02   -0.60755E-03  7650   0.388E-01    0.178E+00
DAV:  20    -0.859153390863E+03   -0.20683E-02   -0.12735E-03  6285   0.149E-01    0.184E+00
DAV:  21    -0.859155023551E+03   -0.16327E-02   -0.45172E-04  5700   0.110E-01    0.179E+00
DAV:  22    -0.859155790925E+03   -0.76737E-03   -0.23787E-04  4770   0.643E-02    0.181E+00
DAV:  23    -0.859157710519E+03   -0.19196E-02   -0.20668E-04  4410   0.107E-01    0.178E+00
DAV:  24    -0.859177914014E+03   -0.20203E-01   -0.13131E-02  6855   0.103E+00    0.959E-01
DAV:  25    -0.859182932344E+03   -0.50183E-02   -0.53259E-03  7995   0.325E-01    0.564E-01
DAV:  26    -0.859191545586E+03   -0.86132E-02   -0.35424E-03  6540   0.525E-01    0.601E-01
DAV:  27    -0.859195964100E+03   -0.44185E-02   -0.31285E-03  7125   0.291E-01    0.642E-01
DAV:  28    -0.859202972413E+03   -0.70083E-02   -0.29851E-03  6930   0.469E-01    0.586E-01
DAV:  29    -0.859211354161E+03   -0.83817E-02   -0.62631E-03  7815   0.635E-01    0.770E-01
DAV:  30    -0.859215522465E+03   -0.41683E-02   -0.47383E-03  7620   0.340E-01    0.838E-01
DAV:  31    -0.859217742932E+03   -0.22205E-02   -0.89451E-04  5790   0.213E-01    0.741E-01
DAV:  32    -0.859221762374E+03   -0.40194E-02   -0.21132E-03  6300   0.387E-01    0.698E-01
DAV:  33    -0.859225395468E+03   -0.36331E-02   -0.30502E-03  7335   0.367E-01    0.419E-01
DAV:  34    -0.859230458220E+03   -0.50628E-02   -0.49650E-03  7380   0.619E-01    0.175E-01
DAV:  35    -0.859233855836E+03   -0.33976E-02   -0.41322E-03  7140   0.405E-01    0.334E-01
DAV:  36    -0.859234837032E+03   -0.98120E-03   -0.10734E-03  5655   0.141E-01    0.390E-01
DAV:  37    -0.859234836181E+03    0.85062E-06   -0.15311E-04  4320   0.484E-02
   1 F= -.85923484E+03 E0= -.85923484E+03  d E =-.226266E-15  mag=    -0.0000

  FREE ENERGIE OF THE ION-ELECTRON SYSTEM (eV)
  ---------------------------------------------------
  free  energy   TOTEN  =      -859.23483618 eV

  energy  without entropy=     -859.23483618  energy(sigma->0) =     -859.23483618

 dipolmoment           0.000000      0.000000      0.228941 electrons x Angstroem

 POSITION                                       TOTAL-FORCE (eV/Angst)
 -----------------------------------------------------------------------------------
      5.48216      8.32013     20.08854        -0.048280      0.017772     -0.140885
      6.18339      8.71588     21.43049         0.011872     -0.012481     -0.070403
      1.48094      7.96493      9.44754        -0.053539      0.128634     -0.070359
      1.20173      3.12049      9.70981         0.239429     -0.093192     -0.156655
      3.14271      1.40732      9.47047        -0.276104      0.258550      0.148537
      2.87480      5.92825     10.48158         0.053553      0.221612     -0.261162
      7.45258      5.10268     10.57112        -0.010202     -0.218198     -0.188389
      7.81991      0.34162      9.98751         0.113745      0.024122     -0.113816
      5.71941      3.10495     10.48035        -0.030984      0.101300     -0.061527
      5.95284      7.77343     10.77769         0.074542     -0.022914     -0.153693
      2.94346      2.94704     11.68308         0.018571      0.092465     -0.339896
      3.00967      8.25163     11.64184         0.026632     -0.206017     -0.044330
      8.01088      2.86505     11.74227        -0.019563      0.101971     -0.065348
      8.37189      7.60814     11.74592        -0.129848     -0.086571     -0.073360
      5.33933      3.53186     13.86340        -0.032460      0.141751     -0.232872
      7.19636      0.78748     13.92919        -0.062690     -0.102622      0.173106
      5.32476      7.29579     13.95397         0.097289     -0.010069     -0.020560
      2.81806      5.45950     14.03465        -0.086839     -0.111600     -0.343882
      3.42148      0.88705     14.09881         0.127758     -0.239622      0.329875
      0.91478      2.72334     14.17949        -0.075042      0.021412     -0.070349
      7.92609      5.35993     14.20427         0.155677      0.023178     -0.021101
      0.90021      8.10431     14.27006        -0.023667     -0.096151      0.058894
      6.75056      3.03569     16.38754        -0.328097     -0.302882     -0.470141
      7.11156      7.43750     16.39119        -0.160172      0.129442     -0.334593
      3.22987      3.67917     16.49162         0.052245      0.230490     -0.769206
      3.29608      7.51950     16.45038         0.061032      0.145677     -0.699132
      0.26074      3.19452     17.25507         0.442046     -0.005105      0.133532
      0.53811      7.62024     17.57903         0.399982     -0.048952      0.031592
      7.31461      4.91862     18.11450        -0.001068      0.229704     -0.068803
      7.65974      0.39386     17.83292        -0.035309      0.331383     -0.177626
      3.26665      1.36663     17.61272         0.017614     -0.428168     -0.008505
      3.16499      5.99497     18.57952         0.056250     -0.125097     -0.081240
      4.92597      7.89826     18.46343         0.208902     -0.050836      0.009843
      4.72961      3.32981     18.66957         0.179951      0.082551      0.023472
      5.79256      7.97610     20.96115        -0.005428      0.100804      0.186017
      2.89919      3.03867      9.93985         0.106677     -0.262013      0.167012
      3.02117      7.56228     10.03976         0.057965      0.098419      0.274986
      7.36077      3.43746     10.24381        -0.128507     -0.181470      0.318092
      7.55303      7.79352     10.23419         0.013235      0.014122      0.164721
      7.58179      3.24120     17.86124        -0.168482     -0.246511      0.504127
      7.79543      7.86471     17.91257        -0.261069     -0.221376      0.461983
      3.18648      2.98911     18.05813        -0.289706      0.220097      0.582408
      3.25740      7.63436     18.15239        -0.263231      0.207080      0.758805
      0.79467      0.95864      8.31470         0.022249     -0.004341      0.641876
      5.09406      5.42961     11.92643         0.250032     -0.185814      0.392240
      5.21537      0.90236     11.99151         0.147428      0.254743      0.207763
      0.86902      5.26880     12.11414        -0.419727     -0.262438     -0.011713
      0.86794      0.78589     12.20142        -0.041991      0.382421      0.235440
      5.36903      5.38277     15.86569         0.008149     -0.003511     -0.101670
      5.41464      0.62903     16.17016         0.073032      0.066562     -0.216342
      1.04092      5.46166     16.12247        -0.126759      0.048578     -0.147426
      1.04969      0.81292     16.14631        -0.011553      0.112760     -0.135468
      5.43581      5.53851     19.74584         0.049357     -0.080374     -0.121226
      7.56632      7.65050     14.05304        -0.004191     -0.025934     -0.274859
      3.11252      7.72526     14.05596         0.113314      0.252303     -0.181913
      3.12702      3.15281     14.07750         0.067721     -0.349987      0.295493
      7.55612      3.07804     14.08042        -0.151740     -0.055654      0.128635
 -----------------------------------------------------------------------------------
    total drift:                               -0.009146     -0.099271     -0.044048
```

For H₂O alone:

```
  FREE ENERGIE OF THE ION-ELECTRON SYSTEM (eV)
  ---------------------------------------------------
  free  energy   TOTEN  =       -15.06444121 eV

  energy  without entropy=      -15.06444121  energy(sigma->0) =      -15.06444121
```

So E = −859.2348 − (−843.3164) − (−15.0644) = −0.854 eV, against PET-MAD's −1.028. The largest force on the molecule's atoms is 0.21 eV/Å.

With NH₃:

```
       N       E                     dE             d eps       ncg     rms          rms(c)
DAV:   1    -0.864186572799E+03   -0.86419E+03   -0.14092E+01  6656   0.216E+01    0.314E+01
DAV:   2    -0.864288255349E+03   -0.10168E+00   -0.24008E+00  7216   0.787E+00    0.314E+01
DAV:   3    -0.864278082831E+03    0.10173E-01   -0.34583E-01  8240   0.242E+00    0.278E+01
DAV:   4    -0.864172683079E+03    0.10540E+00   -0.30534E-01  7232   0.344E+00    0.120E+01
DAV:   5    -0.864195384130E+03   -0.22701E-01   -0.10257E-01  7456   0.177E+00    0.130E+01
DAV:   6    -0.864182463140E+03    0.12921E-01   -0.17327E-01  7088   0.314E+00    0.359E+00
DAV:   7    -0.864186631184E+03   -0.41680E-02   -0.62783E-02  7408   0.131E+00    0.271E+00
DAV:   8    -0.864191079052E+03   -0.44479E-02   -0.17285E-02  8480   0.429E-01    0.230E+00
DAV:   9    -0.864198327950E+03   -0.72489E-02   -0.85204E-03  7640   0.509E-01    0.140E+00
DAV:  10    -0.864208729188E+03   -0.10401E-01   -0.87688E-03  7608   0.660E-01    0.895E-01
DAV:  11    -0.864216339682E+03   -0.76105E-02   -0.72424E-03  7864   0.548E-01    0.598E-01
DAV:  12    -0.864217312146E+03   -0.97246E-03   -0.37582E-03  6568   0.184E-01    0.592E-01
DAV:  13    -0.864217306502E+03    0.56445E-05   -0.18265E-03  5144   0.987E-02    0.607E-01
DAV:  14    -0.864218631373E+03   -0.13249E-02   -0.13072E-03  4288   0.130E-01    0.573E-01
DAV:  15    -0.864227860075E+03   -0.92287E-02   -0.32934E-03  6560   0.660E-01    0.426E-01
DAV:  16    -0.864231310802E+03   -0.34507E-02   -0.30700E-03  7208   0.307E-01    0.379E-01
DAV:  17    -0.864239179389E+03   -0.78686E-02   -0.27802E-03  6688   0.687E-01    0.344E-01
DAV:  18    -0.864240489279E+03   -0.13099E-02   -0.24989E-03  6584   0.165E-01    0.318E-01
DAV:  19    -0.864241933468E+03   -0.14442E-02   -0.32031E-04  4256   0.150E-01    0.319E-01
DAV:  20    -0.864246645421E+03   -0.47120E-02   -0.13243E-03  6104   0.460E-01    0.326E-01
DAV:  21    -0.864253835823E+03   -0.71904E-02   -0.53025E-03  7136   0.933E-01    0.405E-01
DAV:  22    -0.864254333574E+03   -0.49775E-03   -0.41145E-03  6064   0.182E-01    0.262E-01
DAV:  23    -0.864254826611E+03   -0.49304E-03   -0.22893E-04  4264   0.108E-01    0.240E-01
DAV:  24    -0.864255819710E+03   -0.99310E-03   -0.19444E-04  4232   0.132E-01    0.222E-01
DAV:  25    -0.864257185321E+03   -0.13656E-02   -0.39277E-04  4744   0.179E-01    0.218E-01
DAV:  26    -0.864258935243E+03   -0.17499E-02   -0.42939E-04  5488   0.210E-01    0.182E-01
DAV:  27    -0.864260168112E+03   -0.12329E-02   -0.43154E-04  5192   0.161E-01    0.160E-01
DAV:  28    -0.864261282793E+03   -0.11147E-02   -0.25463E-04  4576   0.137E-01    0.143E-01
DAV:  29    -0.864263336788E+03   -0.20540E-02   -0.37736E-04  5176   0.252E-01    0.127E-01
DAV:  30    -0.864264060436E+03   -0.72365E-03   -0.55568E-04  5352   0.103E-01    0.121E-01
DAV:  31    -0.864263823187E+03    0.23725E-03   -0.72860E-05  3568   0.582E-02    0.129E-01
DAV:  32    -0.864265286116E+03   -0.14629E-02   -0.12883E-04  4160   0.205E-01    0.127E-01
DAV:  33    -0.864266250406E+03   -0.96429E-03   -0.23579E-04  4712   0.131E-01    0.130E-01
DAV:  34    -0.864267950832E+03   -0.17004E-02   -0.32953E-04  4592   0.208E-01    0.131E-01
DAV:  35    -0.864271411628E+03   -0.34608E-02   -0.12951E-03  6216   0.479E-01    0.168E-01
DAV:  36    -0.864272230988E+03   -0.81936E-03   -0.19124E-03  5808   0.133E-01    0.179E-01
DAV:  37    -0.864272395310E+03   -0.16432E-03   -0.97573E-05  3816   0.543E-02    0.186E-01
DAV:  38    -0.864272163131E+03    0.23218E-03   -0.28556E-05  3272   0.561E-02    0.191E-01
DAV:  39    -0.864271982333E+03    0.18080E-03   -0.12547E-05  3064   0.428E-02    0.198E-01
DAV:  40    -0.864272726768E+03   -0.74443E-03   -0.30863E-05  3184   0.112E-01    0.186E-01
DAV:  41    -0.864274032184E+03   -0.13054E-02   -0.19347E-04  3872   0.182E-01    0.185E-01
DAV:  42    -0.864276726111E+03   -0.26939E-02   -0.10810E-03  5648   0.401E-01    0.190E-01
DAV:  43    -0.864279076212E+03   -0.23501E-02   -0.24211E-03  6480   0.363E-01    0.216E-01
DAV:  44    -0.864279922192E+03   -0.84598E-03   -0.85901E-04  5600   0.154E-01    0.203E-01
DAV:  45    -0.864280063712E+03   -0.14152E-03   -0.18967E-04  4024   0.578E-02    0.207E-01
DAV:  46    -0.864280000733E+03    0.62979E-04   -0.32265E-05  3544   0.366E-02    0.213E-01
DAV:  47    -0.864281531620E+03   -0.15309E-02   -0.37702E-04  4400   0.301E-01    0.225E-01
DAV:  48    -0.864282140134E+03   -0.60851E-03   -0.52656E-04  5000   0.132E-01    0.223E-01
DAV:  49    -0.864282647287E+03   -0.50715E-03   -0.13690E-04  4112   0.116E-01    0.225E-01
DAV:  50    -0.864282777618E+03   -0.13033E-03   -0.17215E-04  4008   0.521E-02    0.212E-01
DAV:  51    -0.864284375826E+03   -0.15982E-02   -0.67793E-04  5016   0.382E-01    0.245E-01
DAV:  52    -0.864285905650E+03   -0.15298E-02   -0.18273E-03  6264   0.452E-01    0.287E-01
DAV:  53    -0.864286796758E+03   -0.89111E-03   -0.16249E-03  5408   0.185E-01    0.251E-01
DAV:  54    -0.864287145935E+03   -0.34918E-03   -0.18207E-04  4600   0.120E-01    0.246E-01
DAV:  55    -0.864287243476E+03   -0.97541E-04   -0.13606E-04  3936   0.519E-02    0.238E-01
DAV:  56    -0.864287252950E+03   -0.94743E-05   -0.26962E-05  3320   0.323E-02
   1 F= -.86428725E+03 E0= -.86428725E+03  d E =-.195402E-33  mag=    -0.0000

  FREE ENERGIE OF THE ION-ELECTRON SYSTEM (eV)
  ---------------------------------------------------
  free  energy   TOTEN  =      -864.28725295 eV

  energy  without entropy=     -864.28725295  energy(sigma->0) =     -864.28725295

 dipolmoment           0.000000      0.000000      0.007305 electrons x Angstroem

 POSITION                                       TOTAL-FORCE (eV/Angst)
 -----------------------------------------------------------------------------------
      5.97280      8.49877     20.44748        -0.056732     -0.016336     -0.123039
      5.95246      8.29345     22.06529        -0.076621      0.065902      0.044349
      7.33360      8.12981     21.25042         0.041541     -0.021848     -0.076213
      6.34087      7.92393     21.20573         0.075867      0.059978      0.154210
      1.48094      7.96493      9.44754        -0.063552      0.132245     -0.077452
      1.20173      3.12049      9.70981         0.234111     -0.096164     -0.164133
      3.14271      1.40732      9.47047        -0.277858      0.256662      0.141901
      2.87480      5.92825     10.48158         0.053278      0.218348     -0.266385
      7.45258      5.10268     10.57112        -0.008934     -0.222608     -0.192789
      7.81991      0.34162      9.98751         0.113983      0.022836     -0.116446
      5.71941      3.10495     10.48035        -0.026245      0.101908     -0.066149
      5.95284      7.77343     10.77769         0.081180     -0.024120     -0.157480
      2.94346      2.94704     11.68308         0.016782      0.095350     -0.364334
      3.00967      8.25163     11.64184         0.026177     -0.205220     -0.080548
      8.01088      2.86505     11.74227        -0.022374      0.098150     -0.058679
      8.37189      7.60814     11.74592        -0.135503     -0.084275     -0.059499
      5.33933      3.53186     13.86340        -0.211584      0.058711     -0.205487
      7.19636      0.78748     13.92919        -0.047690     -0.025698      0.171936
      5.32476      7.29579     13.95397         0.021220      0.004702      0.003616
      2.81806      5.45950     14.03465        -0.118572     -0.057756     -0.297192
      3.42148      0.88705     14.09881         0.157477     -0.303719      0.300990
      0.91478      2.72334     14.17949         0.105093      0.124397     -0.094279
      7.92609      5.35993     14.20427         0.137705     -0.049702      0.000621
      0.90021      8.10431     14.27006         0.046672     -0.103282      0.032734
      6.75056      3.03569     16.38754        -0.328906     -0.284742     -0.442758
      7.11156      7.43750     16.39119        -0.148240      0.142024     -0.310912
      3.22987      3.67917     16.49162         0.039902      0.203902     -0.668841
      3.29608      7.51950     16.45038         0.009514      0.122768     -0.694863
      0.25911      3.18460     17.25794         0.438159      0.000268      0.151827
      0.53335      7.63068     17.58962         0.380894     -0.060290      0.040236
      7.32240      4.91236     18.12349        -0.031890      0.260068     -0.059144
      7.64636      0.39688     17.84269        -0.031629      0.334557     -0.161385
      3.25995      1.36510     17.60390         0.024004     -0.418984      0.048496
      3.13023      5.98365     18.57929         0.042919     -0.173818     -0.042460
      4.92795      7.84794     18.46806         0.240449     -0.061245      0.048718
      4.72762      3.32052     18.66974         0.226256      0.086909      0.057106
      2.89919      3.03867      9.93985         0.105368     -0.259204      0.182137
      3.02117      7.56228     10.03976         0.065845      0.102137      0.289775
      7.36077      3.43746     10.24381        -0.134698     -0.181983      0.315642
      7.55303      7.79352     10.23419         0.006485      0.014891      0.162040
      7.57956      3.23484     17.86373        -0.142234     -0.239858      0.487356
      7.78840      7.86875     17.91205        -0.241656     -0.268817      0.459655
      3.18554      2.98574     18.05971        -0.327989      0.250503      0.475504
      3.26465      7.62394     18.15678        -0.239984      0.227021      0.700037
      0.79467      0.95864      8.31470         0.026023     -0.005199      0.649758
      5.09406      5.42961     11.92643         0.230345     -0.182746      0.403337
      5.21537      0.90236     11.99151         0.124686      0.256658      0.212140
      0.86902      5.26880     12.11414        -0.392938     -0.261136      0.000170
      0.86794      0.78589     12.20142        -0.029631      0.379211      0.220369
      5.36487      5.38380     15.87540         0.005216      0.000051     -0.154513
      5.40425      0.62692     16.17301         0.075305      0.055539     -0.233380
      1.04417      5.45999     16.13533        -0.101229      0.060201     -0.182341
      1.05247      0.81176     16.14595        -0.008174      0.102758     -0.165015
      5.42693      5.55008     19.73489         0.047041     -0.008933     -0.216999
      7.56632      7.65050     14.05304        -0.002611     -0.041226     -0.292653
      3.11252      7.72526     14.05596         0.105136      0.215834     -0.152397
      3.12702      3.15281     14.07750         0.064494     -0.331495      0.279579
      7.55612      3.07804     14.08042        -0.161650     -0.064084      0.143526
 -----------------------------------------------------------------------------------
    total drift:                               -0.008026     -0.073768     -0.005047
```

For NH₃ alone:

```
  FREE ENERGIE OF THE ION-ELECTRON SYSTEM (eV)
  ---------------------------------------------------
  free  energy   TOTEN  =       -20.19720939 eV

  energy  without entropy=      -20.19720939  energy(sigma->0) =      -20.19720939
```

So E = −864.2873 − (−843.3164) − (−20.1972) = −0.774 eV, against PET-MAD's −0.961. The largest force on the molecule's atoms is 0.18 eV/Å.

With CO₂:

```
       N       E                     dE             d eps       ncg     rms          rms(c)
DAV:   1    -0.870857086328E+03   -0.87086E+03   -0.39787E+01  6548   0.632E+01    0.308E+01
DAV:   2    -0.868163401078E+03    0.26937E+01   -0.12766E+01  7248   0.230E+01    0.475E+01
DAV:   3    -0.868549767376E+03   -0.38637E+00   -0.31982E+00  7704   0.630E+00    0.449E+01
DAV:   4    -0.868583738258E+03   -0.33971E-01   -0.25892E-01  8064   0.181E+00    0.435E+01
DAV:   5    -0.868614352920E+03   -0.30615E-01   -0.42237E-01  7496   0.512E+00    0.388E+01
DAV:   6    -0.868919139370E+03   -0.30479E+00   -0.33595E+00  7240   0.127E+01    0.301E+01
DAV:   7    -0.868969686012E+03   -0.50547E-01   -0.11868E+00  7608   0.516E+00    0.348E+01
DAV:   8    -0.868977517056E+03   -0.78310E-02   -0.24590E-01  7312   0.161E+00    0.399E+01
DAV:   9    -0.868964662875E+03    0.12854E-01   -0.12183E-01  7408   0.181E+00    0.366E+01
DAV:  10    -0.868861384810E+03    0.10328E+00   -0.14788E-01  7200   0.242E+00    0.327E+01
DAV:  11    -0.868809010367E+03    0.52374E-01   -0.10942E-01  7768   0.151E+00    0.253E+01
DAV:  12    -0.868749767881E+03    0.59242E-01   -0.38227E-01  7288   0.428E+00    0.182E+01
DAV:  13    -0.868761159101E+03   -0.11391E-01   -0.14372E-01  7400   0.131E+00    0.139E+01
DAV:  14    -0.868761249528E+03   -0.90427E-04   -0.15133E-02  7480   0.512E-01    0.126E+01
DAV:  15    -0.868759833531E+03    0.14160E-02   -0.55674E-03  7568   0.310E-01    0.113E+01
DAV:  16    -0.868759618576E+03    0.21495E-03   -0.79640E-03  7016   0.576E-01    0.906E+00
DAV:  17    -0.868763457100E+03   -0.38385E-02   -0.80563E-03  7464   0.551E-01    0.766E+00
DAV:  18    -0.868773987236E+03   -0.10530E-01   -0.16592E-02  6792   0.103E+00    0.410E+00
DAV:  19    -0.868782409326E+03   -0.84221E-02   -0.14679E-02  7720   0.591E-01    0.277E+00
DAV:  20    -0.868783772667E+03   -0.13633E-02   -0.29047E-03  6688   0.185E-01    0.286E+00
DAV:  21    -0.868781972543E+03    0.18001E-02   -0.62131E-04  4608   0.164E-01    0.305E+00
DAV:  22    -0.868789319203E+03   -0.73467E-02   -0.16728E-03  5864   0.431E-01    0.238E+00
DAV:  23    -0.868799704381E+03   -0.10385E-01   -0.41097E-03  7064   0.598E-01    0.150E+00
DAV:  24    -0.868807978351E+03   -0.82740E-02   -0.47581E-03  7216   0.485E-01    0.851E-01
DAV:  25    -0.868808679257E+03   -0.70091E-03   -0.13730E-03  5672   0.112E-01    0.858E-01
DAV:  26    -0.868809246104E+03   -0.56685E-03   -0.16403E-04  3976   0.654E-02    0.866E-01
DAV:  27    -0.868808202789E+03    0.10433E-02   -0.12259E-04  3480   0.957E-02    0.939E-01
DAV:  28    -0.868812598123E+03   -0.43953E-02   -0.71157E-04  4672   0.285E-01    0.735E-01
DAV:  29    -0.868828320363E+03   -0.15722E-01   -0.11669E-02  7040   0.107E+00    0.102E+00
DAV:  30    -0.868833375567E+03   -0.50552E-02   -0.61542E-03  7672   0.377E-01    0.970E-01
DAV:  31    -0.868837456826E+03   -0.40813E-02   -0.13564E-03  5160   0.320E-01    0.734E-01
DAV:  32    -0.868840851318E+03   -0.33945E-02   -0.14872E-03  6136   0.281E-01    0.835E-01
DAV:  33    -0.868841650047E+03   -0.79873E-03   -0.50730E-04  5088   0.103E-01    0.788E-01
DAV:  34    -0.868841618803E+03    0.31245E-04   -0.90795E-05  3904   0.470E-02
   1 F= -.86884162E+03 E0= -.86884162E+03  d E =-.158290E-26  mag=     0.0002

  FREE ENERGIE OF THE ION-ELECTRON SYSTEM (eV)
  ---------------------------------------------------
  free  energy   TOTEN  =      -868.84161880 eV

  energy  without entropy=     -868.84161880  energy(sigma->0) =     -868.84161880

 dipolmoment           0.000000      0.000000      0.152850 electrons x Angstroem

 POSITION                                       TOTAL-FORCE (eV/Angst)
 -----------------------------------------------------------------------------------
      6.65794      8.80604     21.18760        -0.048845      0.143344     -0.292235
      1.48094      7.96493      9.44754        -0.055963      0.129526     -0.074862
      1.20173      3.12049      9.70981         0.236817     -0.095673     -0.163722
      3.14271      1.40732      9.47047        -0.277467      0.253918      0.142106
      2.87480      5.92825     10.48158         0.054804      0.228483     -0.265756
      7.45258      5.10268     10.57112        -0.010442     -0.219780     -0.191177
      7.81991      0.34162      9.98751         0.113011      0.022790     -0.115744
      5.71941      3.10495     10.48035        -0.030037      0.100561     -0.065357
      5.95284      7.77343     10.77769         0.076536     -0.021234     -0.153928
      2.94346      2.94704     11.68308         0.017469      0.089332     -0.365143
      3.00967      8.25163     11.64184         0.025051     -0.215402     -0.038345
      8.01088      2.86505     11.74227        -0.022535      0.099522     -0.070279
      8.37189      7.60814     11.74592        -0.134162     -0.083626     -0.065085
      5.33933      3.53186     13.86340        -0.090897      0.150708     -0.236294
      7.19636      0.78748     13.92919        -0.066492     -0.025117      0.169949
      5.32476      7.29579     13.95397         0.080310      0.055250      0.072996
      2.81806      5.45950     14.03465        -0.082391     -0.211098     -0.271634
      3.42148      0.88705     14.09881         0.122836     -0.148870      0.310081
      0.91478      2.72334     14.17949        -0.006814      0.000422     -0.049305
      7.92609      5.35993     14.20427         0.126724     -0.048238      0.015500
      0.90021      8.10431     14.27006        -0.007035     -0.125616      0.015754
      6.75056      3.03569     16.38754        -0.339076     -0.308617     -0.382166
      7.11156      7.43750     16.39119        -0.177585      0.072354     -0.301602
      3.22987      3.67917     16.49162         0.012511      0.204276     -0.632819
      3.29608      7.51950     16.45038         0.063048      0.135255     -0.503367
      0.25648      3.18575     17.25160         0.418959     -0.030610      0.215589
      0.53162      7.62673     17.59476         0.381541     -0.052545      0.053611
      7.31607      4.90828     18.12572        -0.029495      0.213502     -0.038384
      7.65322      0.40095     17.80926        -0.019739      0.393186     -0.136002
      3.29142      1.36513     17.60562        -0.032722     -0.379501      0.065055
      3.09941      5.98401     18.58822         0.047888     -0.116929     -0.095132
      4.93835      7.80701     18.48904         0.160153     -0.034236     -0.004926
      4.73215      3.34240     18.66284         0.120107      0.069193      0.019096
      6.76567      0.79279     20.99793         0.011977      0.113515      0.100007
      6.55285      7.66223     21.39502        -0.007340     -0.134765      0.153826
      2.89919      3.03867      9.93985         0.106532     -0.260591      0.180553
      3.02117      7.56228     10.03976         0.054853      0.090863      0.268896
      7.36077      3.43746     10.24381        -0.131396     -0.185114      0.315363
      7.55303      7.79352     10.23419         0.011244      0.013811      0.158559
      7.57867      3.22775     17.86691        -0.128288     -0.171521      0.391657
      7.78635      7.87539     17.90898        -0.176992     -0.277686      0.452562
      3.18800      2.98456     18.05771        -0.204660      0.223570      0.444718
      3.26953      7.62307     18.16318        -0.231413      0.158574      0.600765
      0.79467      0.95864      8.31470         0.023961     -0.002109      0.648513
      5.09406      5.42961     11.92643         0.242423     -0.195817      0.407938
      5.21537      0.90236     11.99151         0.143300      0.270213      0.188851
      0.86902      5.26880     12.11414        -0.409578     -0.268175      0.012699
      0.86794      0.78589     12.20142        -0.040389      0.403316      0.235928
      5.37367      5.37700     15.87755        -0.006007      0.020305     -0.222697
      5.41012      0.62614     16.16317         0.108246      0.046639     -0.257859
      1.04831      5.45760     16.15345        -0.124254      0.074962     -0.254798
      1.06424      0.80849     16.15542        -0.029828      0.115281     -0.233008
      5.40129      5.53056     19.71211         0.098859     -0.033590     -0.090696
      7.56632      7.65050     14.05304         0.028410     -0.057510     -0.304349
      3.11252      7.72526     14.05596         0.105614      0.184658     -0.172518
      3.12702      3.15281     14.07750         0.041892     -0.309295      0.261891
      7.55612      3.07804     14.08042        -0.113228     -0.064062      0.146727
 -----------------------------------------------------------------------------------
    total drift:                                0.014249     -0.102229     -0.019982
```

For CO₂ alone:

```
  FREE ENERGIE OF THE ION-ELECTRON SYSTEM (eV)
  ---------------------------------------------------
  free  energy   TOTEN  =       -25.19075556 eV

  energy  without entropy=      -25.19075556  energy(sigma->0) =      -25.19075556
```

So E = −868.8416 − (−843.3164) − (−25.1908) = −0.334 eV, against PET-MAD's −0.832. The largest force on the molecule's atoms is 0.33 eV/Å.

With H₂O, split:

```
       N       E                     dE             d eps       ncg     rms          rms(c)
DAV:   1    -0.155396771731E+04   -0.15540E+04   -0.15010E+03  7160   0.143E+02    0.118E+02
DAV:   2    -0.888019672533E+03    0.66595E+03   -0.68571E+03  7848   0.224E+02    0.915E+01
DAV:   3    -0.891931432220E+03   -0.39118E+01   -0.19393E+03  7896   0.181E+02    0.583E+01
DAV:   4    -0.892388242819E+03   -0.45681E+00   -0.25274E+02  7864   0.601E+01    0.411E+01
DAV:   5    -0.882994415629E+03    0.93938E+01   -0.25580E+01  8336   0.220E+01    0.301E+01
DAV:   6    -0.876808182925E+03    0.61862E+01   -0.58582E+00  8264   0.108E+01    0.223E+01
DAV:   7    -0.868008794459E+03    0.87994E+01   -0.88911E+00  8000   0.146E+01    0.123E+01
DAV:   8    -0.863898994165E+03    0.41098E+01   -0.72384E+00  8240   0.139E+01    0.943E+00
DAV:   9    -0.863642771042E+03    0.25622E+00   -0.12939E+00  7632   0.415E+00    0.142E+01
DAV:  10    -0.863586876787E+03    0.55894E-01   -0.13367E-01  8264   0.133E+00    0.154E+01
DAV:  11    -0.863579773644E+03    0.71031E-02   -0.38311E-02  8696   0.618E-01    0.157E+01
DAV:  12    -0.863433705491E+03    0.14607E+00   -0.27329E-02  7904   0.887E-01    0.157E+01
DAV:  13    -0.863354673272E+03    0.79032E-01   -0.19393E-02  8168   0.728E-01    0.164E+01
DAV:  14    -0.862260902508E+03    0.10938E+01   -0.39636E-01  7496   0.422E+00    0.186E+01
DAV:  15    -0.861517513997E+03    0.74339E+00   -0.67096E-01  7344   0.335E+00    0.259E+01
DAV:  16    -0.861582257930E+03   -0.64744E-01   -0.49705E-01  7416   0.423E+00    0.408E+01
DAV:  17    -0.861595373657E+03   -0.13116E-01   -0.11706E-01  6784   0.120E+00    0.391E+01
DAV:  18    -0.861531585257E+03    0.63788E-01   -0.18471E-02  8120   0.562E-01    0.408E+01
DAV:  19    -0.861433156645E+03    0.98429E-01   -0.12953E-02  7456   0.946E-01    0.396E+01
DAV:  20    -0.860658920668E+03    0.77424E+00   -0.41276E-01  7208   0.552E+00    0.361E+01
DAV:  21    -0.859943877446E+03    0.71504E+00   -0.68227E-01  7448   0.479E+00    0.364E+01
DAV:  22    -0.859705396497E+03    0.23848E+00   -0.37721E-01  7432   0.245E+00    0.391E+01
DAV:  23    -0.859411182411E+03    0.29421E+00   -0.14430E-01  7672   0.296E+00    0.362E+01
DAV:  24    -0.859222166181E+03    0.18902E+00   -0.22552E-01  7320   0.297E+00    0.339E+01
DAV:  25    -0.859158354440E+03    0.63812E-01   -0.22704E-01  7520   0.226E+00    0.317E+01
DAV:  26    -0.859173359779E+03   -0.15005E-01   -0.84613E-02  7112   0.103E+00    0.307E+01
DAV:  27    -0.859181636097E+03   -0.82763E-02   -0.15070E-02  7912   0.704E-01    0.290E+01
DAV:  28    -0.859185209585E+03   -0.35735E-02   -0.11495E-02  7832   0.467E-01    0.276E+01
DAV:  29    -0.859131809482E+03    0.53400E-01   -0.19914E-02  6744   0.883E-01    0.199E+01
DAV:  30    -0.859116004520E+03    0.15805E-01   -0.27194E-02  7352   0.843E-01    0.164E+01
DAV:  31    -0.859029797293E+03    0.86207E-01   -0.58874E-02  6872   0.155E+00    0.134E+01
DAV:  32    -0.858946380839E+03    0.83416E-01   -0.61480E-02  7272   0.144E+00    0.136E+01
DAV:  33    -0.858873691036E+03    0.72690E-01   -0.46066E-02  7560   0.798E-01    0.181E+01
DAV:  34    -0.858720111731E+03    0.15358E+00   -0.10595E-01  7400   0.167E+00    0.272E+01
DAV:  35    -0.858621326338E+03    0.98785E-01   -0.13628E-01  7760   0.208E+00    0.316E+01
DAV:  36    -0.858585961519E+03    0.35365E-01   -0.53533E-02  7496   0.953E-01    0.293E+01
DAV:  37    -0.858555851485E+03    0.30110E-01   -0.23913E-02  7760   0.106E+00    0.280E+01
DAV:  38    -0.858462920443E+03    0.92931E-01   -0.76247E-02  6600   0.188E+00    0.177E+01
DAV:  39    -0.858453883781E+03    0.90367E-02   -0.69300E-02  6952   0.952E-01    0.170E+01
DAV:  40    -0.858427330765E+03    0.26553E-01   -0.14468E-02  7536   0.598E-01    0.124E+01
DAV:  41    -0.858398119117E+03    0.29212E-01   -0.19732E-02  7136   0.641E-01    0.870E+00
DAV:  42    -0.858375138257E+03    0.22981E-01   -0.22329E-02  7648   0.750E-01    0.557E+00
DAV:  43    -0.858363721011E+03    0.11417E-01   -0.19318E-02  7208   0.754E-01    0.222E+00
DAV:  44    -0.858360667249E+03    0.30538E-02   -0.14611E-02  7528   0.635E-01    0.713E-01
DAV:  45    -0.858364078573E+03   -0.34113E-02   -0.45040E-03  7496   0.387E-01    0.124E+00
DAV:  46    -0.858364381737E+03   -0.30316E-03   -0.13225E-03  6712   0.267E-01    0.109E+00
DAV:  47    -0.858364542126E+03   -0.16039E-03   -0.54821E-03  6952   0.657E-01    0.205E-01
DAV:  48    -0.858372168964E+03   -0.76268E-02   -0.61303E-03  6960   0.448E-01    0.913E-01
DAV:  49    -0.858374766975E+03   -0.25980E-02   -0.21952E-03  7288   0.241E-01    0.677E-01
DAV:  50    -0.858377075157E+03   -0.23082E-02   -0.49920E-04  5888   0.171E-01    0.542E-01
DAV:  51    -0.858381322624E+03   -0.42475E-02   -0.13125E-03  6688   0.295E-01    0.249E-01
DAV:  52    -0.858383488677E+03   -0.21661E-02   -0.10637E-03  6792   0.181E-01    0.168E-01
DAV:  53    -0.858387616800E+03   -0.41281E-02   -0.88903E-04  5872   0.300E-01    0.127E-01
DAV:  54    -0.858390674923E+03   -0.30581E-02   -0.98894E-04  6528   0.266E-01    0.176E-01
DAV:  55    -0.858393786106E+03   -0.31112E-02   -0.10223E-03  6160   0.273E-01    0.245E-01
DAV:  56    -0.858395509450E+03   -0.17233E-02   -0.76668E-04  5904   0.177E-01    0.271E-01
DAV:  57    -0.858395808018E+03   -0.29857E-03   -0.23258E-04  4144   0.797E-02    0.139E-01
DAV:  58    -0.858395751825E+03    0.56194E-04   -0.47691E-05  3552   0.444E-02
   1 F= -.85839575E+03 E0= -.85839575E+03  d E =-.242322E-12  mag=    -0.0002

  FREE ENERGIE OF THE ION-ELECTRON SYSTEM (eV)
  ---------------------------------------------------
  free  energy   TOTEN  =      -858.39575182 eV

  energy  without entropy=     -858.39575182  energy(sigma->0) =     -858.39575182

 dipolmoment           0.000000      0.000000      1.129492 electrons x Angstroem

 POSITION                                       TOTAL-FORCE (eV/Angst)
 -----------------------------------------------------------------------------------
      7.24192      7.57195     21.98340        -0.060389     -0.033246     -0.054042
      4.82880      8.99612     18.95637         0.044119      0.000096      0.026134
      1.48094      7.96493      9.44754        -0.060310      0.133383     -0.077008
      1.20173      3.12049      9.70981         0.238973     -0.094232     -0.158945
      3.14271      1.40732      9.47047        -0.275217      0.257997      0.146310
      2.87480      5.92825     10.48158         0.049512      0.224113     -0.269082
      7.45258      5.10268     10.57112        -0.006909     -0.228162     -0.195572
      7.81991      0.34162      9.98751         0.115150      0.032105     -0.112569
      5.71941      3.10495     10.48035        -0.028713      0.091282     -0.061647
      5.95284      7.77343     10.77769         0.076272     -0.012459     -0.159563
      2.94346      2.94704     11.68308         0.016415      0.083918     -0.344925
      3.00967      8.25163     11.64184         0.027366     -0.193378     -0.066638
      8.01088      2.86505     11.74227        -0.020902      0.096804     -0.050526
      8.37189      7.60814     11.74592        -0.131510     -0.079633     -0.089196
      5.33933      3.53186     13.86340        -0.013394      0.016518     -0.214248
      7.19636      0.78748     13.92919        -0.037163     -0.037959      0.117719
      5.32476      7.29579     13.95397         0.047830      0.047969     -0.026432
      2.81806      5.45950     14.03465        -0.106585     -0.110105     -0.390413
      3.42148      0.88705     14.09881         0.119692     -0.227964      0.239188
      0.91478      2.72334     14.17949        -0.090486      0.077047     -0.138624
      7.92609      5.35993     14.20427         0.143520     -0.041847     -0.116843
      0.90021      8.10431     14.27006         0.023257     -0.032708     -0.032023
      6.75056      3.03569     16.38754        -0.304756     -0.386005     -0.699994
      7.11156      7.43750     16.39119        -0.260825      0.100653     -0.453266
      3.22987      3.67917     16.49162         0.000671      0.175469     -0.925190
      3.29608      7.51950     16.45038         0.173374      0.149640     -0.570793
      0.25586      3.18501     17.24389         0.450466     -0.030719      0.103372
      0.57479      7.62658     17.51204         0.397133     -0.093868     -0.035794
      7.34170      4.95086     18.04654         0.023219      0.264669     -0.118403
      7.69900      0.39892     17.77502        -0.082265      0.372477     -0.236057
      3.34165      1.35101     17.61206         0.053065     -0.405725     -0.050621
      3.19855      6.12928     18.63739         0.067493     -0.207657     -0.132639
      4.86576      8.13508     18.50893        -0.009457     -0.004444     -0.041922
      4.76194      3.35997     18.64977         0.252948      0.075617     -0.073732
      6.71986      7.03899     21.38061         0.145536      0.174907      0.260205
      2.89919      3.03867      9.93985         0.106251     -0.256830      0.163824
      3.02117      7.56228     10.03976         0.063730      0.095287      0.286638
      7.36077      3.43746     10.24381        -0.131370     -0.167812      0.304816
      7.55303      7.79352     10.23419         0.010867      0.004146      0.164370
      7.57927      3.27483     17.86703        -0.090242     -0.215154      0.592572
      7.82872      7.87576     17.89514        -0.217696     -0.174237      0.617122
      3.23925      2.98754     18.06729        -0.343677      0.193180      0.765696
      3.08322      7.68634     18.11039        -0.166591      0.265319      0.926025
      0.79467      0.95864      8.31470         0.021887     -0.007774      0.644330
      5.09406      5.42961     11.92643         0.237335     -0.156821      0.473922
      5.21537      0.90236     11.99151         0.120903      0.238172      0.090382
      0.86902      5.26880     12.11414        -0.394698     -0.237048     -0.051934
      0.86794      0.78589     12.20142        -0.030760      0.338359      0.199946
      5.38872      5.34017     15.91799        -0.050532      0.142108     -0.008483
      5.45690      0.68133     16.04984        -0.003027     -0.003932     -0.036312
      0.99064      5.42147     16.07878        -0.056472      0.082679      0.019600
      1.06015      0.86976     16.12323         0.015014      0.036838      0.050888
      5.60648      5.65894     19.98513        -0.118109     -0.185906     -0.232243
      7.56632      7.65050     14.05304        -0.005867     -0.169859     -0.185546
      3.11252      7.72526     14.05596         0.087724      0.090008     -0.219151
      3.12702      3.15281     14.07750         0.142324     -0.145483      0.335670
      7.55612      3.07804     14.08042        -0.174126      0.080211      0.101646
 -----------------------------------------------------------------------------------
    total drift:                                0.008512     -0.102221      0.064894
```

So E = −858.3958 − (−843.3164) − (−15.0644) = −0.015 eV, against PET-MAD's −0.048. The largest force on the molecule's atoms is 0.35 eV/Å.

### Result

| Molecule | PET-MAD (eV) | DFT at that geometry, where checked (eV) | Closest contacts (Å) |
| --- | --- | --- | --- |
| H₂O | −1.03 | −0.85 | H–O 1.77, O–O 2.64 |
| NH₃ | −0.96 | −0.77 | H–O 2.33, N–Ba 2.94 |
| CO₂ | −0.83 | −0.33 | O–Ba 2.95, C–O 3.35 |
| CO | −0.46 |  | C–Ba 3.20, O–Se 4.01 |
| H₂O, split | −0.05 | −0.01 | H–O 0.97, O–Ba 2.26 |

DFT differs from PET-MAD by +0.17, +0.19, +0.50 and +0.03 eV. The largest in size, 0.50 eV, is taken as PET-MAD's error bar for the molecules that were checked.

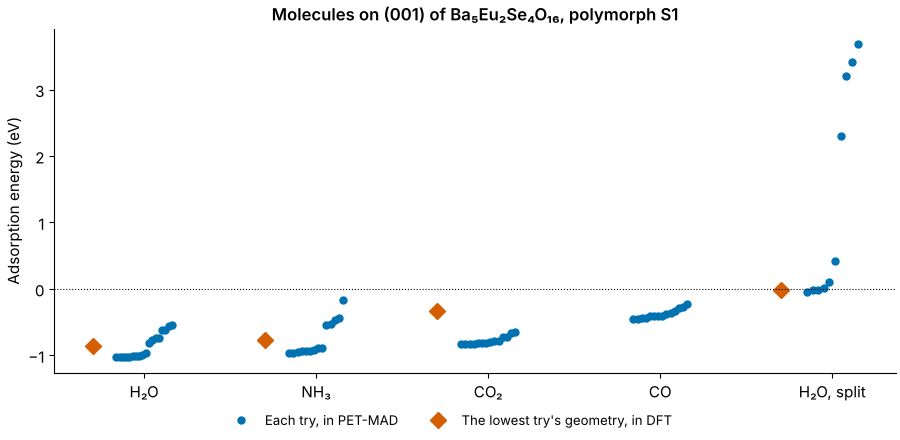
The adsorption energy at the end of each try that counts. Below zero the molecule is bound.

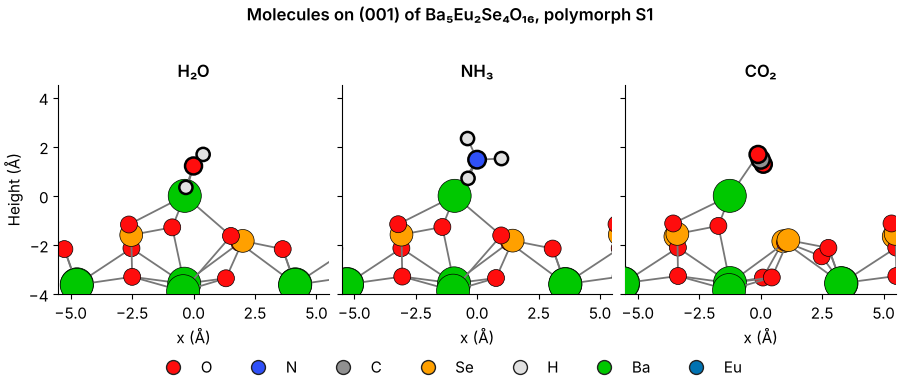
The geometries of the most strongly bound molecules in PET-MAD, seen along y, with a slice of the slab 7.2 Å deep. The molecule's atoms have heavy outlines and are drawn in front, and heights are from the face's outermost atom, which can lie outside the slice.

### Limits

These are static energies at 0 K for one molecule in each cell, with no zero-point energy or entropy. No barrier to splitting was calculated, and a search from random starts can miss the lowest site. Molecules with a spin, such as O₂, were left out, as PET-MAD has none. CO₂ was only started straight, and its lowest try stayed nearly so. Bent and bonded to the face, it might bind far more strongly.
